# Simulated properties of Ba5Mg4Br18, polymorph S2

The nominal charges in Ba5Mg4Br18 are Ba +2, Mg +2 and Br -1. A structure search gave the polymorphs and their orderings their names. “The learned potential” is the interatomic potential of that search. Our DFT code, like VASP, is a plane-wave DFT code. These logs supplement a report on the compound, whose other calculations supply the inputs that aren't derived here.

S2, an ordered state, as relaxed in r²SCAN+rVV10 with no U, in fractional coordinates:
P1; a 6.841, b 8.079, c 31.810, α 94.6, β 90.8, γ 90.5
Ba 0.304 0.812 0.794
Ba 0.786 0.669 0.159
Ba 0.202 0.157 0.163
Ba 0.315 0.414 0.318
Ba 0.717 0.288 0.805
Ba 0.732 0.906 0.326
Ba 0.262 0.182 0.685
Ba 0.254 0.638 0.530
Ba 0.696 0.687 0.660
Ba 0.667 0.141 0.556
Mg 0.768 0.739 0.884
Mg 0.260 0.788 0.242
Mg 0.731 0.220 0.078
Mg 0.243 0.352 0.028
Mg 0.255 0.611 0.932
Mg 0.748 0.480 0.981
Mg 0.770 0.344 0.406
Mg 0.242 0.189 0.454
Br 0.394 0.089 0.058
Br 0.593 0.009 0.864
Br 0.902 0.200 0.002
Br 0.584 0.621 0.255
Br 0.412 0.323 0.955
Br 0.100 0.876 0.905
Br 0.917 0.438 0.903
Br 0.899 0.949 0.097
Br 0.937 0.956 0.229
Br 0.594 0.760 0.959
Br 0.437 0.086 0.256
Br 0.333 0.777 0.160
Br 0.085 0.486 0.227
Br 0.084 0.639 0.005
Br 0.648 0.287 0.158
Br 0.431 0.543 0.859
Br 0.063 0.423 0.100
Br 0.579 0.521 0.058
Br 0.834 0.754 0.563
Br 0.183 0.794 0.323
Br 0.426 0.929 0.479
Br 0.163 0.192 0.787
Br 0.920 0.050 0.423
Br 0.606 0.618 0.387
Br 0.440 0.153 0.383
Br 0.393 0.436 0.610
Br 0.489 0.492 0.734
Br 0.103 0.485 0.431
Br 0.872 0.669 0.805
Br 0.849 0.284 0.649
Br 0.618 0.994 0.732
Br 0.578 0.386 0.482
Br 0.116 0.797 0.698
Br 0.866 0.292 0.326
Br 0.381 0.923 0.607
Br 0.098 0.248 0.529
Ba has 7 to 9 Br at 3.17–3.85 Å (uncounted ones from 3.88); Mg has 6 Br at 2.58–2.87 Å.
By those neighbours, the Ba polyhedra share corners, edges and faces with one another and form sheets; the Mg polyhedra share edges with one another and form isolated groups and chains. All the bonds between cations and anions together form a three-dimensional network.

A calculation below may use another cell or other axes, or relax the structure again.

## Charges and bonding of Ba5Mg4Br18 in polymorph S2

It is one ordered structure, in space group P1.

Bader's analysis divides space at the surfaces across which the electron density has no gradient, so that each nucleus has a basin. The basins were found in the density of all electrons, rebuilt from the projector-augmented waves, with the weights of Yu and Trinkle in critic2. The smooth valence density was then added up in them, since a grid can't resolve the cusps at the nuclei.

The cell has 54 atoms, and these vectors in Å, which fix the axes x, y and z and all fractional coordinates: a₁ = (6.8413, 0.0000, -0.0006); a₂ = (-0.0707, 8.0788, 0.0052); a₃ = (-0.4294, -2.5956, 31.7009). The density is that of r²SCAN+rVV10 in VASP at 600 eV, on a 3×2×1 mesh of k-points, and is tabulated on a grid of 120×144×540 points.

```
       N       E                     dE             d eps       ncg     rms          rms(c)
DAV:   1    -0.891910854274E+03   -0.89191E+03   -0.11910E+01  2160   0.874E+00    0.205E+00
DAV:   2    -0.891921692941E+03   -0.10839E-01   -0.10396E+00  3088   0.406E+00    0.154E+00
DAV:   3    -0.891839820217E+03    0.81873E-01   -0.28831E-01  2544   0.102E+00    0.448E-01
DAV:   4    -0.891844715985E+03   -0.48958E-02   -0.64362E-02  2624   0.495E-01    0.274E-01
DAV:   5    -0.891844372354E+03    0.34363E-03   -0.42613E-03  2824   0.184E-01    0.142E-01
DAV:   6    -0.891844246249E+03    0.12611E-03   -0.80736E-04  2520   0.923E-02    0.479E-02
DAV:   7    -0.891844256334E+03   -0.10085E-04   -0.10227E-03  2800   0.612E-02    0.311E-02
DAV:   8    -0.891844243596E+03    0.12739E-04   -0.12418E-04  2288   0.272E-02
   1 F= -.89184424E+03 E0= -.89184424E+03  d E =-.246984E-12
```

This is critic2's table, with the atoms in order of atomic number. Volumes are in bohr³, each of 0.14818 Å³. The last column has the valence electrons in each basin, and the columns cp, ncp and mult, which label the sites, aren't used. Nor are Pop and Lap, the sums of the whole density and its Laplacian, which the cusps spoil.

```
* Integrated atomic properties
# Integrable properties 1 to 4
# Id   cp   ncp   Name  Z   mult     Volume            Pop             Lap          electrons
  1    1    1      Mg   12  --   4.13827447E+01  1.02815480E+01 -5.04807239E-02  3.34281541E-01
  2    2    2      Mg   12  --   4.04341493E+01  1.02007023E+01 -2.67653431E-01  3.36216974E-01
  3    3    3      Mg   12  --   4.14150869E+01  1.03556784E+01  7.56082848E-02  3.34618057E-01
  4    4    4      Mg   12  --   4.14051926E+01  1.03306457E+01  8.92854483E-02  3.33368427E-01
  5    5    5      Mg   12  --   4.14847319E+01  1.02521037E+01 -1.57652759E-01  3.33227737E-01
  6    6    6      Mg   12  --   4.16554848E+01  1.02514421E+01 -2.88574785E-02  3.32660559E-01
  7    7    7      Mg   12  --   4.15719119E+01  1.01544873E+01  2.74673663E-01  3.32047983E-01
  8    8    8      Mg   12  --   4.11333143E+01  1.04314923E+01 -5.03984317E-02  3.33419620E-01
  9    9    9      Br   35  --   2.84323575E+02  3.59160173E+01  2.03851638E-01  7.81621251E+00
  10   10   10     Br   35  --   2.74718176E+02  3.51164095E+01 -2.98661341E-01  7.79198852E+00
  11   11   11     Br   35  --   2.70028055E+02  3.58952005E+01 -7.23119148E-01  7.82972851E+00
  12   12   12     Br   35  --   2.44590335E+02  3.49580061E+01  4.18806349E-02  7.79750699E+00
  13   13   13     Br   35  --   2.64534427E+02  3.42924947E+01 -1.75453617E-01  7.83160012E+00
  14   14   14     Br   35  --   2.89963776E+02  3.50323346E+01 -5.34701336E-01  7.81837000E+00
  15   15   15     Br   35  --   2.60527958E+02  4.47354342E+01  6.59247818E-01  7.84581761E+00
  16   16   16     Br   35  --   2.70845883E+02  3.57729154E+01 -3.71641827E-01  7.79254287E+00
  17   17   17     Br   35  --   2.45827351E+02  3.42742244E+01  6.96439066E-02  7.79768662E+00
  18   18   18     Br   35  --   2.70316548E+02  3.47153126E+01 -2.01765986E-01  7.82952195E+00
  19   19   19     Br   35  --   2.53724507E+02  3.46155906E+01  4.37600443E-01  7.80501546E+00
  20   20   20     Br   35  --   2.64246086E+02  3.95189524E+01  1.40513703E-01  7.79747387E+00
  21   21   21     Br   35  --   2.53266270E+02  3.49226263E+01 -6.18289420E-02  7.80411437E+00
  22   22   22     Br   35  --   2.62910195E+02  4.75652507E+01  1.26704556E+00  7.83038060E+00
  23   23   23     Br   35  --   2.61766716E+02  3.44986832E+01 -1.74580256E-01  7.80040255E+00
  24   24   24     Br   35  --   2.38988790E+02  3.54533280E+01  2.96584598E-01  7.81991144E+00
  25   25   25     Br   35  --   2.31867287E+02  3.53805890E+01 -1.55575778E-01  7.81748018E+00
  26   26   26     Br   35  --   2.57817413E+02  3.53816998E+01 -1.88785071E-01  7.84577480E+00
  27   27   27     Br   35  --   3.24012407E+02  3.53069310E+01 -1.28350711E-01  7.79521624E+00
  28   28   28     Br   35  --   2.65376919E+02  3.45767841E+01  8.60167296E-02  7.79754444E+00
  29   29   29     Br   35  --   2.81718193E+02  3.48365109E+01  3.73673935E-01  7.79518240E+00
  30   30   30     Br   35  --   2.98003651E+02  3.45496075E+01  6.05851259E-02  7.78591215E+00
  31   31   31     Br   35  --   2.83081447E+02  3.45782436E+01 -8.25030711E-02  7.82685310E+00
  32   32   32     Br   35  --   2.70603985E+02  3.69902003E+01 -4.58621838E-01  7.79350782E+00
  33   33   33     Br   35  --   2.33283708E+02  4.07217290E+01 -3.29169920E-01  7.81653264E+00
  34   34   34     Br   35  --   2.60753158E+02  3.74264919E+01 -4.00140887E-02  7.78117968E+00
  35   35   35     Br   35  --   2.58630016E+02  3.44750954E+01 -1.11263971E-01  7.77948490E+00
  36   36   36     Br   35  --   2.80659948E+02  3.44400335E+01  7.68846694E-03  7.82918326E+00
  37   37   37     Br   35  --   2.66156807E+02  3.42911046E+01  5.09684051E-02  7.80726360E+00
  38   38   38     Br   35  --   3.13606674E+02  3.53908017E+01  1.24130859E-01  7.79827054E+00
  39   39   39     Br   35  --   2.59295443E+02  3.63814437E+01 -2.33750720E-02  7.78339281E+00
  40   40   40     Br   35  --   2.54285915E+02  3.44538318E+01  2.50286335E-02  7.82152019E+00
  41   41   41     Br   35  --   2.87130938E+02  3.69992510E+01  1.15325721E-01  7.78745863E+00
  42   42   42     Br   35  --   2.63208605E+02  4.54139109E+01 -1.03214568E-02  7.80129335E+00
  43   43   43     Br   35  --   2.60731127E+02  3.73780562E+01 -1.71550373E-01  7.77982444E+00
  44   44   44     Br   35  --   2.65661376E+02  3.44975458E+01  1.52786545E-01  7.80947029E+00
  45   45   45     Ba   56  --   1.83234690E+02  5.25958626E+01  6.95496697E-03  8.43292217E+00
  46   46   46     Ba   56  --   1.80834575E+02  5.28660428E+01  9.61658706E-02  8.43030190E+00
  47   47   47     Ba   56  --   1.80897017E+02  5.32703563E+01  1.48921268E-01  8.43583872E+00
  48   48   48     Ba   56  --   1.81945223E+02  5.28303677E+01  6.76696398E-02  8.43494291E+00
  49   49   49     Ba   56  --   1.88737146E+02  5.28418948E+01  2.00083329E-01  8.42724134E+00
  50   50   50     Ba   56  --   1.81479686E+02  5.28301764E+01 -8.17226304E-02  8.42599941E+00
  51   51   51     Ba   56  --   1.91402385E+02  5.25866149E+01 -8.82654238E-02  8.42781936E+00
  52   52   52     Ba   56  --   1.93732116E+02  5.29505039E+01 -6.87496221E-02  8.41409032E+00
  53   53   53     Ba   56  --   1.94231281E+02  5.27714041E+01  1.89837673E-01  8.41635109E+00
  54   54   54     Ba   56  --   1.90757839E+02  5.37906098E+01 -2.26708557E-01  8.42403161E+00
------------------------------------------------------------------------------------------------
  Sum                            1.18241982E+04  1.92234458E+03 -1.75093828E-11  3.67999999E+02
```

critic2 took 57.3 s, reading the grids included, with 16 threads (Intel(R) Xeon(R) Processor).

The basins hold 368.000 of the cell's 368 valence electrons, and fill 1752.17 of its 1752.17 Å³. An atom's charge is the valence count that the calculation gives it, less the electrons N in its basin. Its radius is that of a sphere of the basin's volume.

| Site | Atoms | Fractional position | Valence | N | Charge (e) | Volume (Å³) | Radius (Å) |
| --- | --- | --- | --- | --- | --- | --- | --- |
| Ba1 | 1 | 0.304 0.812 0.794 | 10 | 8.433 | +1.567 | 27.15 | 1.86 |
| Ba2 | 1 | 0.786 0.669 0.159 | 10 | 8.430 | +1.570 | 26.80 | 1.86 |
| Ba3 | 1 | 0.202 0.157 0.163 | 10 | 8.436 | +1.564 | 26.81 | 1.86 |
| Ba4 | 1 | 0.315 0.414 0.318 | 10 | 8.435 | +1.565 | 26.96 | 1.86 |
| Ba5 | 1 | 0.717 0.288 0.805 | 10 | 8.427 | +1.573 | 27.97 | 1.88 |
| Ba6 | 1 | 0.732 0.906 0.326 | 10 | 8.426 | +1.574 | 26.89 | 1.86 |
| Ba7 | 1 | 0.262 0.182 0.685 | 10 | 8.428 | +1.572 | 28.36 | 1.89 |
| Ba8 | 1 | 0.254 0.638 0.530 | 10 | 8.414 | +1.586 | 28.71 | 1.90 |
| Ba9 | 1 | 0.696 0.687 0.660 | 10 | 8.416 | +1.584 | 28.78 | 1.90 |
| Ba10 | 1 | 0.667 0.141 0.556 | 10 | 8.424 | +1.576 | 28.27 | 1.89 |
| Mg1 | 1 | 0.768 0.739 0.884 | 2 | 0.334 | +1.666 | 6.13 | 1.14 |
| Mg2 | 1 | 0.260 0.787 0.242 | 2 | 0.336 | +1.664 | 5.99 | 1.13 |
| Mg3 | 1 | 0.731 0.220 0.078 | 2 | 0.335 | +1.665 | 6.14 | 1.14 |
| Mg4 | 1 | 0.243 0.352 0.028 | 2 | 0.333 | +1.667 | 6.14 | 1.14 |
| Mg5 | 1 | 0.255 0.611 0.932 | 2 | 0.333 | +1.667 | 6.15 | 1.14 |
| Mg6 | 1 | 0.748 0.480 0.981 | 2 | 0.333 | +1.667 | 6.17 | 1.14 |
| Mg7 | 1 | 0.770 0.344 0.406 | 2 | 0.332 | +1.668 | 6.16 | 1.14 |
| Mg8 | 1 | 0.242 0.189 0.454 | 2 | 0.333 | +1.667 | 6.10 | 1.13 |
| Br1 | 1 | 0.394 0.088 0.058 | 7 | 7.816 | -0.816 | 42.13 | 2.16 |
| Br2 | 1 | 0.593 0.009 0.864 | 7 | 7.792 | -0.792 | 40.71 | 2.13 |
| Br3 | 1 | 0.902 0.200 0.002 | 7 | 7.830 | -0.830 | 40.01 | 2.12 |
| Br4 | 1 | 0.584 0.621 0.255 | 7 | 7.798 | -0.798 | 36.24 | 2.05 |
| Br5 | 1 | 0.412 0.323 0.955 | 7 | 7.832 | -0.832 | 39.20 | 2.11 |
| Br6 | 1 | 0.100 0.876 0.905 | 7 | 7.818 | -0.818 | 42.97 | 2.17 |
| Br7 | 1 | 0.917 0.438 0.903 | 7 | 7.846 | -0.846 | 38.61 | 2.10 |
| Br8 | 1 | 0.899 0.949 0.097 | 7 | 7.793 | -0.793 | 40.14 | 2.12 |
| Br9 | 1 | 0.937 0.956 0.229 | 7 | 7.798 | -0.798 | 36.43 | 2.06 |
| Br10 | 1 | 0.594 0.760 0.959 | 7 | 7.830 | -0.830 | 40.06 | 2.12 |
| Br11 | 1 | 0.437 0.086 0.256 | 7 | 7.805 | -0.805 | 37.60 | 2.08 |
| Br12 | 1 | 0.333 0.777 0.160 | 7 | 7.798 | -0.798 | 39.16 | 2.11 |
| Br13 | 1 | 0.085 0.486 0.227 | 7 | 7.804 | -0.804 | 37.53 | 2.08 |
| Br14 | 1 | 0.084 0.639 0.005 | 7 | 7.830 | -0.830 | 38.96 | 2.10 |
| Br15 | 1 | 0.648 0.287 0.158 | 7 | 7.800 | -0.800 | 38.79 | 2.10 |
| Br16 | 1 | 0.431 0.543 0.859 | 7 | 7.820 | -0.820 | 35.41 | 2.04 |
| Br17 | 1 | 0.063 0.423 0.100 | 7 | 7.817 | -0.817 | 34.36 | 2.02 |
| Br18 | 1 | 0.579 0.521 0.058 | 7 | 7.846 | -0.846 | 38.20 | 2.09 |
| Br19 | 1 | 0.834 0.754 0.563 | 7 | 7.795 | -0.795 | 48.01 | 2.25 |
| Br20 | 1 | 0.183 0.794 0.323 | 7 | 7.798 | -0.798 | 39.32 | 2.11 |
| Br21 | 1 | 0.426 0.929 0.479 | 7 | 7.795 | -0.795 | 41.75 | 2.15 |
| Br22 | 1 | 0.163 0.192 0.787 | 7 | 7.786 | -0.786 | 44.16 | 2.19 |
| Br23 | 1 | 0.920 0.050 0.423 | 7 | 7.827 | -0.827 | 41.95 | 2.16 |
| Br24 | 1 | 0.606 0.618 0.387 | 7 | 7.793 | -0.793 | 40.10 | 2.12 |
| Br25 | 1 | 0.440 0.153 0.383 | 7 | 7.816 | -0.816 | 34.57 | 2.02 |
| Br26 | 1 | 0.393 0.436 0.610 | 7 | 7.781 | -0.781 | 38.64 | 2.10 |
| Br27 | 1 | 0.489 0.492 0.734 | 7 | 7.779 | -0.779 | 38.33 | 2.09 |
| Br28 | 1 | 0.103 0.485 0.431 | 7 | 7.829 | -0.829 | 41.59 | 2.15 |
| Br29 | 1 | 0.872 0.669 0.805 | 7 | 7.807 | -0.807 | 39.44 | 2.11 |
| Br30 | 1 | 0.849 0.284 0.649 | 7 | 7.798 | -0.798 | 46.47 | 2.23 |
| Br31 | 1 | 0.618 0.994 0.732 | 7 | 7.783 | -0.783 | 38.42 | 2.09 |
| Br32 | 1 | 0.578 0.386 0.482 | 7 | 7.822 | -0.822 | 37.68 | 2.08 |
| Br33 | 1 | 0.116 0.797 0.698 | 7 | 7.787 | -0.787 | 42.55 | 2.17 |
| Br34 | 1 | 0.866 0.292 0.326 | 7 | 7.801 | -0.801 | 39.00 | 2.10 |
| Br35 | 1 | 0.381 0.923 0.607 | 7 | 7.780 | -0.780 | 38.64 | 2.10 |
| Br36 | 1 | 0.098 0.248 0.529 | 7 | 7.809 | -0.809 | 39.37 | 2.11 |

For an error bar the charges were found again in r²SCAN with lighter settings: 500 eV, a 2×1×1 mesh, a grid of 96×120×450 points and no rVV10.

```
* Integrated atomic properties
# Integrable properties 1 to 4
# Id   cp   ncp   Name  Z   mult     Volume            Pop             Lap          electrons
  1    1    1      Mg   12  --   4.14874251E+01  1.01666507E+01 -3.73908966E-01  3.34073431E-01
  2    2    2      Mg   12  --   4.05760346E+01  1.02430732E+01  2.86133120E-01  3.35680971E-01
  3    3    3      Mg   12  --   4.15279123E+01  1.02826537E+01 -4.33926711E-02  3.34497608E-01
  4    4    4      Mg   12  --   4.15169947E+01  1.01551539E+01  1.91948868E-01  3.33804047E-01
  5    5    5      Mg   12  --   4.15966222E+01  1.00519973E+01  4.29847065E-03  3.33655272E-01
  6    6    6      Mg   12  --   4.17587027E+01  1.01580648E+01  8.77241370E-02  3.32854016E-01
  7    7    7      Mg   12  --   4.16897613E+01  1.06849506E+01 -1.34848913E-01  3.32061693E-01
  8    8    8      Mg   12  --   4.12460168E+01  1.01662487E+01  9.79624579E-03  3.33521692E-01
  9    9    9      Br   35  --   2.84173579E+02  3.52066134E+01  1.88600712E-01  7.81639820E+00
  10   10   10     Br   35  --   2.74960536E+02  5.60471337E+01 -3.20939544E+00  7.79254457E+00
  11   11   11     Br   35  --   2.70048174E+02  3.47860209E+01  5.85848125E-02  7.82982554E+00
  12   12   12     Br   35  --   2.44364626E+02  3.47767019E+01  4.37785418E-01  7.79829695E+00
  13   13   13     Br   35  --   2.64509252E+02  3.42675843E+01 -2.20020844E-01  7.83174058E+00
  14   14   14     Br   35  --   2.89775952E+02  3.55242405E+01  1.43202928E-01  7.81876792E+00
  15   15   15     Br   35  --   2.60320431E+02  3.43378455E+01 -2.78339161E-02  7.84610072E+00
  16   16   16     Br   35  --   2.71020341E+02  3.42944493E+01  8.76798520E-02  7.79286410E+00
  17   17   17     Br   35  --   2.45597572E+02  3.72742570E+01  2.81917462E-01  7.79854992E+00
  18   18   18     Br   35  --   2.70323038E+02  3.46389775E+01 -1.69402788E-01  7.82962147E+00
  19   19   19     Br   35  --   2.53734676E+02  3.66821451E+01 -6.69358640E-01  7.80596187E+00
  20   20   20     Br   35  --   2.64407028E+02  3.83011712E+01 -1.08903228E-02  7.80028572E+00
  21   21   21     Br   35  --   2.53275107E+02  3.59761721E+01  3.11465589E-01  7.80497723E+00
  22   22   22     Br   35  --   2.62886322E+02  3.43439926E+01 -6.01525762E-01  7.83052404E+00
  23   23   23     Br   35  --   2.61928413E+02  3.46754100E+01  6.10333639E-01  7.80307403E+00
  24   24   24     Br   35  --   2.38803466E+02  3.43211753E+01  1.79203989E+00  7.82039587E+00
  25   25   25     Br   35  --   2.31711267E+02  4.19909439E+01 -1.44479365E-01  7.81785860E+00
  26   26   26     Br   35  --   2.57605270E+02  3.43151566E+01  5.37108847E-03  7.84610077E+00
  27   27   27     Br   35  --   3.24146394E+02  3.44281196E+01  4.29224443E+00  7.79859392E+00
  28   28   28     Br   35  --   2.65538196E+02  3.42013969E+01 -1.28766663E-01  7.80000768E+00
  29   29   29     Br   35  --   2.82099579E+02  3.42535919E+01  4.97704914E-01  7.79586219E+00
  30   30   30     Br   35  --   2.98092815E+02  3.51552724E+01 -9.94861024E-01  7.78965865E+00
  31   31   31     Br   35  --   2.82742684E+02  3.44114236E+01 -5.55719020E-01  7.82760924E+00
  32   32   32     Br   35  --   2.70872483E+02  3.77622217E+01 -3.26855092E-01  7.79396656E+00
  33   33   33     Br   35  --   2.33109258E+02  3.42943521E+01 -6.36124090E-01  7.81658988E+00
  34   34   34     Br   35  --   2.60740601E+02  3.44139369E+01 -1.37320518E-01  7.78297494E+00
  35   35   35     Br   35  --   2.58921714E+02  3.54183621E+01  2.07994197E-01  7.78062677E+00
  36   36   36     Br   35  --   2.80308431E+02  3.77283053E+01 -4.44158554E-02  7.82947378E+00
  37   37   37     Br   35  --   2.66091941E+02  3.47429555E+01  6.41333182E-02  7.80933277E+00
  38   38   38     Br   35  --   3.13655988E+02  3.47839283E+01  1.98677028E+00  7.80230292E+00
  39   39   39     Br   35  --   2.59233514E+02  3.43183125E+01 -6.61807396E-01  7.78458252E+00
  40   40   40     Br   35  --   2.54119234E+02  3.43495672E+01 -4.16424233E+00  7.82248310E+00
  41   41   41     Br   35  --   2.87023221E+02  3.50842062E+01 -5.39596724E-03  7.79103816E+00
  42   42   42     Br   35  --   2.63381885E+02  3.47668920E+01  1.20393093E+00  7.80457929E+00
  43   43   43     Br   35  --   2.60732744E+02  3.42827176E+01  1.89822552E-01  7.78127178E+00
  44   44   44     Br   35  --   2.65621823E+02  3.44355054E+01  3.15449671E+00  7.81254820E+00
  45   45   45     Ba   56  --   1.83217845E+02  5.27981974E+01  1.56745287E-01  8.42862878E+00
  46   46   46     Ba   56  --   1.80761752E+02  5.14532820E+01  2.66300498E-01  8.42593828E+00
  47   47   47     Ba   56  --   1.80871744E+02  5.21961387E+01 -5.09597526E-02  8.43130696E+00
  48   48   48     Ba   56  --   1.81899257E+02  5.28820766E+01 -5.62476518E-02  8.43030079E+00
  49   49   49     Ba   56  --   1.88639082E+02  5.26326645E+01 -2.19641640E-01  8.42212213E+00
  50   50   50     Ba   56  --   1.81403640E+02  5.37275195E+01 -6.21893046E-01  8.42171346E+00
  51   51   51     Ba   56  --   1.91418651E+02  5.72387235E+01  1.22454314E+00  8.42291970E+00
  52   52   52     Ba   56  --   1.93755822E+02  5.10457339E+01  6.71336955E-02  8.40917351E+00
  53   53   53     Ba   56  --   1.94231906E+02  5.28984386E+01 -1.11900386E+00  8.41112379E+00
  54   54   54     Ba   56  --   1.90721509E+02  1.90659056E+02 -2.48039064E+00  8.41923190E+00
------------------------------------------------------------------------------------------------
  Sum                            1.18241982E+04  2.04003168E+03 -9.19486709E-11  3.67999998E+02
```

critic2 took 32.1 s, reading the grids included, with 16 threads (Intel(R) Xeon(R) Processor).

Then they were found with those settings in the hybrid HSE06.

```
       N       E                     dE             d eps       ncg     rms          rms(c)
DAV:   1    -0.242056707584E+03   -0.24206E+03   -0.98074E+00  1192   0.812E+00    0.386E+00
DAV:   2    -0.242108693212E+03   -0.51986E-01   -0.27819E-01  1536   0.211E+00    0.308E+00
DAV:   3    -0.242098340697E+03    0.10353E-01   -0.15456E-02  1456   0.404E-01    0.233E+00
DAV:   4    -0.242094794790E+03    0.35459E-02   -0.97064E-03  1120   0.174E-01    0.174E+00
DAV:   5    -0.242094589860E+03    0.20493E-03   -0.51151E-03  1040   0.175E-01    0.130E+00
DAV:   6    -0.242095048790E+03   -0.45893E-03   -0.16693E-03   744   0.141E-01    0.978E-01
DAV:   7    -0.242095474641E+03   -0.42585E-03   -0.80247E-04   672   0.157E-01    0.734E-01
DAV:   8    -0.242095797706E+03   -0.32307E-03   -0.73310E-04   648   0.164E-01    0.551E-01
DAV:   9    -0.242096055230E+03   -0.25752E-03   -0.63755E-04   624   0.157E-01    0.413E-01
DAV:  10    -0.242096251855E+03   -0.19662E-03   -0.50546E-04   624   0.145E-01    0.310E-01
DAV:  11    -0.242096396489E+03   -0.14463E-03   -0.38433E-04   576   0.129E-01    0.233E-01
DAV:  12    -0.242096502748E+03   -0.10626E-03   -0.27655E-04   576   0.111E-01    0.175E-01
DAV:  13    -0.242096578576E+03   -0.75828E-04   -0.19544E-04   576   0.952E-02    0.132E-01
DAV:  14    -0.242096632553E+03   -0.53976E-04   -0.13384E-04   576   0.792E-02
   1 F= -.24209663E+03 E0= -.24209663E+03  d E =-.372650E-13
```

```
* Integrated atomic properties
# Integrable properties 1 to 4
# Id   cp   ncp   Name  Z   mult     Volume            Pop             Lap          electrons
  1    1    1      Mg   12  --   4.18092866E+01  1.01802413E+01 -3.99447536E-01  3.46844560E-01
  2    2    2      Mg   12  --   4.08762319E+01  1.02568223E+01  2.79017672E-01  3.48606763E-01
  3    3    3      Mg   12  --   4.18519488E+01  1.02962119E+01 -5.88374760E-02  3.47241408E-01
  4    4    4      Mg   12  --   4.18470448E+01  1.01686956E+01  1.95903051E-01  3.46521817E-01
  5    5    5      Mg   12  --   4.19291477E+01  1.00655633E+01  2.98272724E-03  3.46395098E-01
  6    6    6      Mg   12  --   4.20922024E+01  1.01715213E+01  8.51652146E-02  3.45484759E-01
  7    7    7      Mg   12  --   4.20202805E+01  1.06986788E+01 -1.56055072E-01  3.44948370E-01
  8    8    8      Mg   12  --   4.15660866E+01  1.01799964E+01  3.32913390E-02  3.46436140E-01
  9    9    9      Br   35  --   2.84141389E+02  3.52015151E+01  2.22291374E-01  7.81182859E+00
  10   10   10     Br   35  --   2.74913714E+02  5.60453751E+01 -3.43166600E+00  7.79108015E+00
  11   11   11     Br   35  --   2.69901193E+02  3.47791566E+01  3.83862789E-02  7.82338885E+00
  12   12   12     Br   35  --   2.44509746E+02  3.47757960E+01  4.34421208E-01  7.79737498E+00
  13   13   13     Br   35  --   2.64355155E+02  3.42607224E+01 -2.01554318E-01  7.82524126E+00
  14   14   14     Br   35  --   2.89765445E+02  3.55189516E+01  1.32490438E-01  7.81402689E+00
  15   15   15     Br   35  --   2.60327446E+02  3.43331661E+01 -3.36619024E-02  7.84150588E+00
  16   16   16     Br   35  --   2.70987827E+02  3.42928394E+01  7.65043926E-02  7.79153069E+00
  17   17   17     Br   35  --   2.45750232E+02  3.72734250E+01  3.10919600E-01  7.79769626E+00
  18   18   18     Br   35  --   2.70190142E+02  3.46321485E+01 -2.15179087E-01  7.82320957E+00
  19   19   19     Br   35  --   2.53869556E+02  3.66817173E+01 -6.70652032E-01  7.80553507E+00
  20   20   20     Br   35  --   2.64566186E+02  3.83000852E+01 -5.65314518E-02  7.79925904E+00
  21   21   21     Br   35  --   2.53408103E+02  3.59757562E+01  3.16447894E-01  7.80455422E+00
  22   22   22     Br   35  --   2.62744520E+02  3.43371366E+01 -5.84132724E-01  7.82403733E+00
  23   23   23     Br   35  --   2.62107444E+02  3.46743717E+01  6.23818625E-01  7.80212644E+00
  24   24   24     Br   35  --   2.38781542E+02  3.43180693E+01  1.83312456E+00  7.81712822E+00
  25   25   25     Br   35  --   2.31699074E+02  4.19880399E+01 -1.60953654E-01  7.81481635E+00
  26   26   26     Br   35  --   2.57578445E+02  3.43103213E+01  8.77919678E-03  7.84137937E+00
  27   27   27     Br   35  --   3.24675959E+02  3.44305420E+01  3.91317209E+00  7.80148056E+00
  28   28   28     Br   35  --   2.65711963E+02  3.42001489E+01 -8.01009989E-02  7.79896638E+00
  29   29   29     Br   35  --   2.82036300E+02  3.42517629E+01  4.54773961E-01  7.79437260E+00
  30   30   30     Br   35  --   2.98448055E+02  3.51573402E+01 -9.73301545E-01  7.79192191E+00
  31   31   31     Br   35  --   2.82914907E+02  3.44074040E+01 -4.95009113E-01  7.82395771E+00
  32   32   32     Br   35  --   2.70842840E+02  3.77607028E+01 -3.20377255E-01  7.79272191E+00
  33   33   33     Br   35  --   2.33091968E+02  3.42911487E+01 -4.89543995E-01  7.81332710E+00
  34   34   34     Br   35  --   2.60989414E+02  3.44159711E+01 -1.28572226E-01  7.78498747E+00
  35   35   35     Br   35  --   2.59040788E+02  3.54198245E+01  2.16213100E-01  7.78202063E+00
  36   36   36     Br   35  --   2.80450637E+02  3.77249923E+01 -2.15842052E-02  7.82641293E+00
  37   37   37     Br   35  --   2.66311280E+02  3.47416505E+01  1.15112232E-01  7.80803359E+00
  38   38   38     Br   35  --   3.14175797E+02  3.47864434E+01  1.70567465E+00  7.80518671E+00
  39   39   39     Br   35  --   2.59487672E+02  3.43197418E+01 -3.76752537E-01  7.78594138E+00
  40   40   40     Br   35  --   2.54120921E+02  3.43467935E+01 -4.14638233E+00  7.81963952E+00
  41   41   41     Br   35  --   2.87327535E+02  3.50864182E+01  7.31811554E-03  7.79337714E+00
  42   42   42     Br   35  --   2.63564207E+02  3.47658520E+01  1.03581892E+00  7.80370724E+00
  43   43   43     Br   35  --   2.60976281E+02  3.42843308E+01  1.78009353E-01  7.78291746E+00
  44   44   44     Br   35  --   2.65700881E+02  3.44335421E+01  3.97357351E+00  7.81065231E+00
  45   45   45     Ba   56  --   1.82588887E+02  5.27939385E+01  1.22113834E-01  8.42443430E+00
  46   46   46     Ba   56  --   1.80154915E+02  5.14488713E+01  2.90976670E-01  8.42156473E+00
  47   47   47     Ba   56  --   1.80258230E+02  5.21915347E+01 -3.16401677E-02  8.42679147E+00
  48   48   48     Ba   56  --   1.81298876E+02  5.28776509E+01 -6.90626346E-02  8.42601498E+00
  49   49   49     Ba   56  --   1.88023959E+02  5.26288569E+01 -2.85366695E-03  8.41837760E+00
  50   50   50     Ba   56  --   1.80789291E+02  5.37230411E+01 -7.04601879E-01  8.41730017E+00
  51   51   51     Ba   56  --   1.90804532E+02  5.72351575E+01  1.21554589E+00  8.41939833E+00
  52   52   52     Ba   56  --   1.93106795E+02  5.10419856E+01  9.39672551E-02  8.40548214E+00
  53   53   53     Ba   56  --   1.93619086E+02  5.28945867E+01 -1.10341046E+00  8.40745053E+00
  54   54   54     Ba   56  --   1.90096870E+02  1.90653453E+02 -3.00394888E+00  8.41536160E+00
------------------------------------------------------------------------------------------------
  Sum                            1.18241982E+04  2.04003001E+03  4.53956872E-11  3.67999998E+02
```

The error bar is the root of the sum of the squares of the two changes in each element's mean. It covers the settings and the choice between these two functionals, and not the choice of how to divide space.

| Element | First run (e) | Lighter settings (e) | HSE06 (e) | ± |
| --- | --- | --- | --- | --- |
| Ba | +1.573 | +1.578 | +1.582 | 0.006 |
| Mg | +1.666 | +1.666 | +1.653 | 0.013 |
| Br | -0.807 | -0.809 | -0.807 | 0.002 |

Hirshfeld's rule divides space otherwise. It shares the density at each point among the atoms in proportion to their free, neutral densities, and usually gives smaller charges. Here it was applied to the smooth valence density of the first run.

```
* Integrated atomic properties
# Integrable properties 1 to 4
# Id   cp   ncp   Name  Z   mult     Volume            Pop             Lap          electrons
  1    1    1      Mg   12  --   1.42869891E+02  1.16803233E+01  2.25952751E+00  1.73705498E+00
  2    2    2      Mg   12  --   1.30317652E+02  1.15930518E+01  2.13048450E+00  1.74098154E+00
  3    3    3      Mg   12  --   1.42894065E+02  1.17546335E+01  2.25033398E+00  1.73782138E+00
  4    4    4      Mg   12  --   1.46552435E+02  1.17366588E+01  2.34489254E+00  1.73901879E+00
  5    5    5      Mg   12  --   1.47110625E+02  1.16576128E+01  2.35411409E+00  1.73816554E+00
  6    6    6      Mg   12  --   1.44081154E+02  1.16598566E+01  2.35599754E+00  1.73894114E+00
  7    7    7      Mg   12  --   1.42665523E+02  1.15434464E+01  2.25518632E+00  1.72616525E+00
  8    8    8      Mg   12  --   1.42471472E+02  1.18238602E+01  2.25291337E+00  1.73131956E+00
  9    9    9      Br   35  --   2.23518839E+02  3.52401612E+01 -1.17144416E+00  7.14301358E+00
  10   10   10     Br   35  --   2.09614171E+02  3.44868298E+01 -1.25519146E+00  7.17178385E+00
  11   11   11     Br   35  --   2.16135215E+02  3.51774222E+01 -1.19414546E+00  7.11337429E+00
  12   12   12     Br   35  --   1.85990851E+02  3.42695460E+01 -1.42249453E+00  7.12209539E+00
  13   13   13     Br   35  --   2.10835920E+02  3.35739778E+01 -1.19672547E+00  7.11443306E+00
  14   14   14     Br   35  --   2.26268101E+02  3.43634439E+01 -1.14397748E+00  7.15134892E+00
  15   15   15     Br   35  --   1.97827293E+02  4.39887030E+01 -1.39912213E+00  7.10395198E+00
  16   16   16     Br   35  --   2.09283314E+02  3.51496592E+01 -1.23443069E+00  7.17816092E+00
  17   17   17     Br   35  --   1.86802873E+02  3.35866229E+01 -1.41326397E+00  7.12282009E+00
  18   18   18     Br   35  --   2.16445467E+02  3.39959692E+01 -1.19283140E+00  7.11153637E+00
  19   19   19     Br   35  --   1.90240170E+02  3.39367555E+01 -1.41044354E+00  7.13813871E+00
  20   20   20     Br   35  --   1.96800894E+02  3.88431597E+01 -1.40530180E+00  7.13353388E+00
  21   21   21     Br   35  --   1.90036679E+02  3.42439707E+01 -1.41660003E+00  7.13778927E+00
  22   22   22     Br   35  --   2.10221125E+02  4.68475352E+01 -1.23027522E+00  7.11395653E+00
  23   23   23     Br   35  --   1.94824104E+02  3.38278873E+01 -1.37817981E+00  7.14096738E+00
  24   24   24     Br   35  --   1.82253950E+02  3.47403385E+01 -1.42471678E+00  7.11675027E+00
  25   25   25     Br   35  --   1.78216400E+02  3.46697550E+01 -1.41905856E+00  7.11664136E+00
  26   26   26     Br   35  --   1.97302386E+02  3.46366236E+01 -1.35517784E+00  7.10510346E+00
  27   27   27     Br   35  --   2.16011993E+02  3.46755319E+01 -1.41013810E+00  7.17792806E+00
  28   28   28     Br   35  --   1.96875720E+02  3.38997476E+01 -1.39004958E+00  7.13234795E+00
  29   29   29     Br   35  --   2.10545663E+02  3.42043077E+01 -1.26997453E+00  7.17258391E+00
  30   30   30     Br   35  --   2.07611418E+02  3.39156847E+01 -1.41878263E+00  7.16712202E+00
  31   31   31     Br   35  --   2.11424330E+02  3.38822977E+01 -1.27350359E+00  7.13550941E+00
  32   32   32     Br   35  --   2.07292643E+02  3.63648717E+01 -1.25209636E+00  7.17738928E+00
  33   33   33     Br   35  --   1.78324179E+02  3.99978102E+01 -1.45879325E+00  7.10246576E+00
  34   34   34     Br   35  --   1.91321965E+02  3.67904622E+01 -1.45035753E+00  7.16185850E+00
  35   35   35     Br   35  --   1.88604633E+02  3.38347917E+01 -1.46183092E+00  7.15655752E+00
  36   36   36     Br   35  --   2.06355218E+02  3.37222349E+01 -1.34711304E+00  7.11732035E+00
  37   37   37     Br   35  --   1.92873702E+02  3.36137167E+01 -1.40035497E+00  7.14108714E+00
  38   38   38     Br   35  --   2.09728000E+02  3.47597699E+01 -1.40867595E+00  7.18119717E+00
  39   39   39     Br   35  --   1.91038101E+02  3.57261737E+01 -1.49078279E+00  7.14547920E+00
  40   40   40     Br   35  --   1.89527923E+02  3.37436974E+01 -1.42982349E+00  7.12153190E+00
  41   41   41     Br   35  --   2.03478017E+02  3.63879544E+01 -1.37788790E+00  7.19062218E+00
  42   42   42     Br   35  --   1.95556052E+02  4.47439990E+01 -1.41608453E+00  7.14275503E+00
  43   43   43     Br   35  --   1.90862876E+02  3.67310040E+01 -1.48152425E+00  7.15033083E+00
  44   44   44     Br   35  --   1.93856917E+02  3.38212718E+01 -1.38199996E+00  7.14342229E+00
  45   45   45     Ba   56  --   3.36408271E+02  5.39276636E+01  3.07163159E+00  9.72665365E+00
  46   46   46     Ba   56  --   3.30374895E+02  5.42154935E+01  3.19722379E+00  9.73718629E+00
  47   47   47     Ba   56  --   3.28304119E+02  5.46188588E+01  3.16367086E+00  9.74092638E+00
  48   48   48     Ba   56  --   3.31071563E+02  5.41724661E+01  3.16638704E+00  9.73412117E+00
  49   49   49     Ba   56  --   3.60486685E+02  5.41430110E+01  3.02773660E+00  9.69197630E+00
  50   50   50     Ba   56  --   3.32995341E+02  5.41785036E+01  3.20172966E+00  9.73191486E+00
  51   51   51     Ba   56  --   3.56873269E+02  5.38656878E+01  2.89235720E+00  9.67484537E+00
  52   52   52     Ba   56  --   3.82903555E+02  5.42419395E+01  2.99336959E+00  9.67024063E+00
  53   53   53     Ba   56  --   3.63395305E+02  5.40473841E+01  2.89454745E+00  9.66103867E+00
  54   54   54     Ba   56  --   3.58515316E+02  5.50904360E+01  2.97105006E+00  9.68871991E+00
------------------------------------------------------------------------------------------------
  Sum                            1.18241982E+04  1.92234458E+03  3.14710258E-09  3.67999999E+02
```

critic2 took 87.2 s, reading the grids included, with 16 threads (Intel(R) Xeon(R) Processor).

| Element | Valence | Mean N | Hirshfeld charge (e) | Bader charge (e) |
| --- | --- | --- | --- | --- |
| Ba | 10 | 9.706 | +0.294 | +1.573 |
| Mg | 2 | 1.736 | +0.264 | +1.666 |
| Br | 7 | 7.140 | -0.140 | -0.807 |

The nominal charges are oxidation states that were assumed with the composition, and not calculated, so they need not be this structure's. Against them the mean Bader charges are Ba +1.57 for +2 (79%), Mg +1.67 for +2 (83%) and Br -0.81 for -1 (81%).

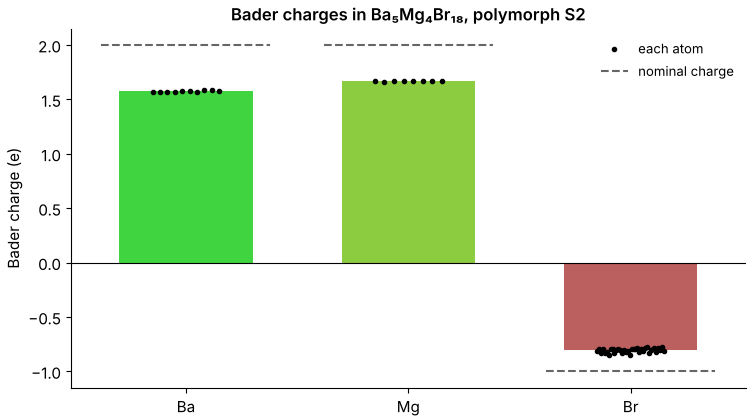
The Bader charge of each atom (dots) and each element's mean (bars), with the assumed nominal charges (dashed).

Neighbours are pairs with no third atom in the sphere that they span, and within 1.2 times either atom's nearest distance, with each distance scaled by the two covalent radii. A contact with under a fifth of the density of the densest one between the same elements is left out, as is one whose line dips twice. Along each pair's straight line the density of all electrons was interpolated, and its least value found. That lies close to the bond critical point of an unbent bond. It is low where closed shells touch, and higher where electrons are shared. Its place divides the distance into two radii.

| Pair | Distance (Å) | In the cell | Least density (e/Å³) | First radius (Å) | Second radius (Å) |
| --- | --- | --- | --- | --- | --- |
| Mg1–Br6 | 2.576 | 1 | 0.198 | 0.95 | 1.62 |
| Mg3–Br1 | 2.583 | 1 | 0.194 | 0.96 | 1.63 |
| Mg8–Br36 | 2.589 | 1 | 0.186 | 0.96 | 1.63 |
| Mg3–Br8 | 2.596 | 1 | 0.185 | 0.96 | 1.64 |
| Mg5–Br6 | 2.600 | 1 | 0.189 | 0.96 | 1.64 |
| Mg8–Br23 | 2.605 | 1 | 0.181 | 0.96 | 1.64 |
| Mg1–Br2 | 2.606 | 1 | 0.179 | 0.96 | 1.64 |
| Mg4–Br1 | 2.609 | 1 | 0.185 | 0.97 | 1.64 |
| Mg7–Br24 | 2.614 | 1 | 0.179 | 0.97 | 1.65 |
| Mg4–Br5 | 2.617 | 1 | 0.179 | 0.97 | 1.65 |
| Mg7–Br28 | 2.619 | 1 | 0.176 | 0.97 | 1.65 |
| Mg5–Br14 | 2.620 | 1 | 0.178 | 0.97 | 1.65 |
| Mg8–Br21 | 2.628 | 1 | 0.172 | 0.97 | 1.66 |
| Mg6–Br3 | 2.639 | 1 | 0.173 | 0.98 | 1.66 |
| Mg8–Br25 | 2.639 | 1 | 0.161 | 0.98 | 1.66 |
| Mg1–Br29 | 2.642 | 1 | 0.168 | 0.98 | 1.66 |
| Mg6–Br10 | 2.642 | 1 | 0.171 | 0.98 | 1.66 |
| Mg4–Br17 | 2.644 | 1 | 0.160 | 0.98 | 1.67 |
| Mg2–Br9 | 2.648 | 1 | 0.168 | 0.98 | 1.67 |
| Mg5–Br16 | 2.650 | 1 | 0.159 | 0.98 | 1.67 |
| Mg3–Br15 | 2.651 | 1 | 0.166 | 0.98 | 1.67 |
| Mg2–Br4 | 2.652 | 1 | 0.166 | 0.98 | 1.67 |
| Mg2–Br20 | 2.653 | 1 | 0.165 | 0.98 | 1.67 |
| Mg2–Br12 | 2.661 | 1 | 0.162 | 0.98 | 1.68 |
| Mg7–Br34 | 2.663 | 1 | 0.162 | 0.99 | 1.68 |
| Mg7–Br23 | 2.684 | 1 | 0.157 | 0.99 | 1.69 |
| Mg1–Br10 | 2.685 | 1 | 0.155 | 0.99 | 1.69 |
| Mg2–Br11 | 2.691 | 1 | 0.150 | 1.00 | 1.70 |
| Mg3–Br3 | 2.691 | 1 | 0.153 | 1.00 | 1.70 |
| Mg6–Br14 | 2.700 | 1 | 0.150 | 1.00 | 1.70 |
| Mg6–Br5 | 2.702 | 1 | 0.150 | 1.00 | 1.70 |
| Mg5–Br10 | 2.704 | 1 | 0.149 | 1.00 | 1.70 |
| Mg2–Br13 | 2.707 | 1 | 0.145 | 1.00 | 1.71 |
| Mg4–Br14 | 2.712 | 1 | 0.147 | 1.00 | 1.71 |
| Mg4–Br3 | 2.714 | 1 | 0.146 | 1.00 | 1.71 |
| Mg6–Br18 | 2.716 | 1 | 0.143 | 1.00 | 1.71 |
| Mg5–Br5 | 2.723 | 1 | 0.144 | 1.01 | 1.72 |
| Mg6–Br7 | 2.729 | 1 | 0.138 | 1.01 | 1.72 |
| Mg8–Br28 | 2.733 | 1 | 0.141 | 1.01 | 1.72 |
| Mg7–Br32 | 2.749 | 1 | 0.128 | 1.02 | 1.73 |
| Mg1–Br7 | 2.765 | 1 | 0.130 | 1.02 | 1.74 |
| Mg3–Br18 | 2.769 | 1 | 0.129 | 1.02 | 1.74 |
| Mg7–Br25 | 2.779 | 1 | 0.125 | 1.03 | 1.75 |
| Mg4–Br18 | 2.780 | 1 | 0.124 | 1.03 | 1.75 |
| Mg5–Br7 | 2.794 | 1 | 0.120 | 1.03 | 1.76 |
| Mg3–Br17 | 2.838 | 1 | 0.111 | 1.05 | 1.79 |
| Mg1–Br16 | 2.853 | 1 | 0.108 | 1.06 | 1.80 |
| Mg8–Br32 | 2.873 | 1 | 0.104 | 1.06 | 1.81 |
| Ba7–Br30 | 3.171 | 1 | 0.165 | 1.55 | 1.62 |
| Ba5–Br2 | 3.173 | 1 | 0.163 | 1.55 | 1.62 |
| Ba10–Br35 | 3.187 | 1 | 0.162 | 1.56 | 1.63 |
| Ba4–Br25 | 3.188 | 1 | 0.159 | 1.56 | 1.63 |
| Ba8–Br21 | 3.188 | 1 | 0.159 | 1.56 | 1.63 |
| Ba3–Br17 | 3.192 | 1 | 0.158 | 1.56 | 1.63 |
| Ba9–Br33 | 3.196 | 1 | 0.157 | 1.57 | 1.63 |
| Ba8–Br19 | 3.197 | 1 | 0.157 | 1.57 | 1.63 |
| Ba9–Br26 | 3.200 | 1 | 0.159 | 1.57 | 1.63 |
| Ba1–Br29 | 3.202 | 1 | 0.153 | 1.57 | 1.63 |
| Ba4–Br20 | 3.204 | 1 | 0.154 | 1.57 | 1.63 |
| Ba5–Br22 | 3.204 | 1 | 0.153 | 1.57 | 1.63 |
| Ba3–Br12 | 3.206 | 1 | 0.154 | 1.57 | 1.64 |
| Ba7–Br35 | 3.209 | 1 | 0.150 | 1.57 | 1.64 |
| Ba10–Br36 | 3.212 | 1 | 0.149 | 1.57 | 1.64 |
| Ba2–Br9 | 3.219 | 1 | 0.152 | 1.58 | 1.64 |
| Ba2–Br15 | 3.223 | 1 | 0.149 | 1.58 | 1.64 |
| Ba3–Br15 | 3.225 | 1 | 0.146 | 1.58 | 1.64 |
| Ba2–Br12 | 3.226 | 1 | 0.146 | 1.58 | 1.65 |
| Ba7–Br27 | 3.227 | 1 | 0.147 | 1.58 | 1.65 |
| Ba2–Br8 | 3.228 | 1 | 0.146 | 1.58 | 1.65 |
| Ba6–Br20 | 3.229 | 1 | 0.144 | 1.58 | 1.65 |
| Ba10–Br32 | 3.237 | 1 | 0.145 | 1.59 | 1.65 |
| Ba4–Br34 | 3.238 | 1 | 0.142 | 1.59 | 1.65 |
| Ba6–Br34 | 3.238 | 1 | 0.145 | 1.59 | 1.65 |
| Ba6–Br4 | 3.240 | 1 | 0.145 | 1.59 | 1.65 |
| Ba1–Br16 | 3.243 | 1 | 0.142 | 1.59 | 1.65 |
| Ba1–Br22 | 3.244 | 1 | 0.143 | 1.59 | 1.65 |
| Ba5–Br29 | 3.247 | 1 | 0.142 | 1.59 | 1.66 |
| Ba5–Br31 | 3.248 | 1 | 0.139 | 1.59 | 1.66 |
| Ba6–Br24 | 3.252 | 1 | 0.139 | 1.59 | 1.66 |
| Ba5–Br16 | 3.257 | 1 | 0.134 | 1.60 | 1.66 |
| Ba8–Br26 | 3.259 | 1 | 0.138 | 1.60 | 1.66 |
| Ba2–Br17 | 3.260 | 1 | 0.132 | 1.60 | 1.66 |
| Ba4–Br24 | 3.272 | 1 | 0.139 | 1.60 | 1.67 |
| Ba1–Br2 | 3.273 | 1 | 0.138 | 1.60 | 1.67 |
| Ba9–Br27 | 3.276 | 1 | 0.133 | 1.61 | 1.67 |
| Ba1–Br33 | 3.283 | 1 | 0.132 | 1.61 | 1.67 |
| Ba4–Br4 | 3.283 | 1 | 0.131 | 1.61 | 1.67 |
| Ba10–Br21 | 3.284 | 1 | 0.135 | 1.61 | 1.67 |
| Ba5–Br27 | 3.285 | 1 | 0.132 | 1.61 | 1.68 |
| Ba3–Br8 | 3.287 | 1 | 0.135 | 1.61 | 1.68 |
| Ba6–Br25 | 3.290 | 1 | 0.125 | 1.61 | 1.68 |
| Ba7–Br31 | 3.291 | 1 | 0.132 | 1.61 | 1.68 |
| Ba4–Br11 | 3.294 | 1 | 0.128 | 1.61 | 1.68 |
| Ba9–Br31 | 3.296 | 1 | 0.126 | 1.62 | 1.68 |
| Ba3–Br9 | 3.301 | 1 | 0.127 | 1.62 | 1.68 |
| Ba8–Br36 | 3.316 | 1 | 0.124 | 1.62 | 1.69 |
| Ba9–Br19 | 3.316 | 1 | 0.124 | 1.62 | 1.69 |
| Ba10–Br30 | 3.316 | 1 | 0.124 | 1.62 | 1.69 |
| Ba3–Br13 | 3.321 | 1 | 0.121 | 1.63 | 1.69 |
| Ba7–Br33 | 3.323 | 1 | 0.123 | 1.63 | 1.69 |
| Ba8–Br32 | 3.323 | 1 | 0.120 | 1.63 | 1.69 |
| Ba1–Br31 | 3.332 | 1 | 0.121 | 1.63 | 1.70 |
| Ba7–Br22 | 3.336 | 1 | 0.120 | 1.63 | 1.70 |
| Ba8–Br35 | 3.338 | 1 | 0.115 | 1.64 | 1.70 |
| Ba1–Br27 | 3.344 | 1 | 0.115 | 1.64 | 1.71 |
| Ba10–Br19 | 3.370 | 1 | 0.111 | 1.65 | 1.72 |
| Ba2–Br13 | 3.379 | 1 | 0.108 | 1.66 | 1.72 |
| Ba4–Br13 | 3.380 | 1 | 0.107 | 1.66 | 1.72 |
| Ba7–Br26 | 3.397 | 1 | 0.103 | 1.66 | 1.73 |
| Ba9–Br35 | 3.399 | 1 | 0.105 | 1.67 | 1.73 |
| Ba6–Br11 | 3.411 | 1 | 0.101 | 1.67 | 1.74 |
| Ba10–Br26 | 3.413 | 1 | 0.103 | 1.67 | 1.74 |
| Ba2–Br4 | 3.416 | 1 | 0.098 | 1.67 | 1.74 |
| Ba9–Br30 | 3.426 | 1 | 0.099 | 1.68 | 1.75 |
| Ba8–Br28 | 3.436 | 1 | 0.096 | 1.68 | 1.75 |
| Ba3–Br11 | 3.437 | 1 | 0.096 | 1.68 | 1.75 |
| Ba6–Br23 | 3.444 | 1 | 0.094 | 1.69 | 1.76 |
| Ba6–Br9 | 3.477 | 1 | 0.086 | 1.70 | 1.77 |
| Ba5–Br7 | 3.518 | 1 | 0.079 | 1.72 | 1.79 |
| Ba3–Br1 | 3.620 | 1 | 0.069 | 1.74 | 1.88 |
| Ba2–Br18 | 3.625 | 1 | 0.064 | 1.78 | 1.85 |
| Ba1–Br6 | 3.811 | 1 | 0.047 | 1.83 | 1.98 |
| Ba2–Br12 | 3.833 | 1 | 0.043 | 1.84 | 1.99 |
| Ba6–Br20 | 3.849 | 1 | 0.042 | 1.85 | 2.00 |
| Ba4–Br28 | 3.883 | 1 | 0.039 | 1.86 | 2.02 |
| Ba4–Mg2 | 4.044 | 1 | 0.045 | 2.02 | 2.02 |
| Ba3–Mg2 | 4.069 | 1 | 0.044 | 1.99 | 2.08 |
| Ba8–Mg8 | 4.187 | 1 | 0.039 | 2.01 | 2.18 |
| Ba6–Mg7 | 4.190 | 1 | 0.042 | 2.01 | 2.18 |

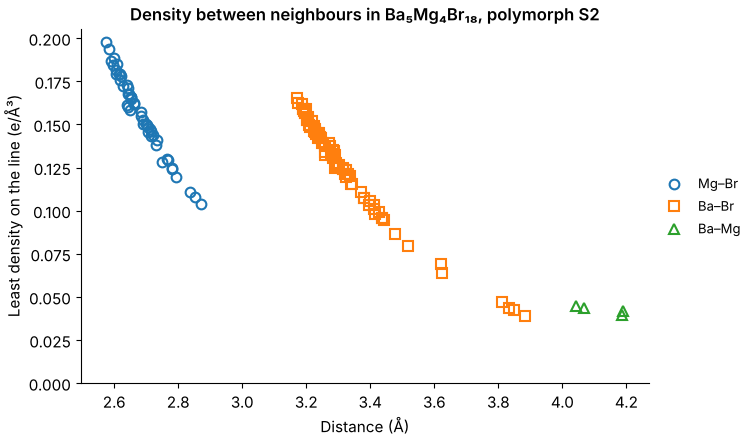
The least electron density on the straight line between each pair of neighbours, against their distance.

This is the density in e/Å³ along the densest contact of each pair of elements, against the share of the way from the first atom to the second.

| Share | Mg–Br, 2.58 Å | Ba–Br, 3.17 Å | Ba–Mg, 4.04 Å |
| --- | --- | --- | --- |
| 0.15 | 8.53 | 13.2 | 4.25 |
| 0.20 | 2.64 | 3.52 | 1.64 |
| 0.25 | 0.844 | 1.72 | 0.787 |
| 0.30 | 0.332 | 0.983 | 0.342 |
| 0.35 | 0.206 | 0.537 | 0.145 |
| 0.40 | 0.206 | 0.296 | 0.0716 |
| 0.45 | 0.257 | 0.189 | 0.0486 |
| 0.50 | 0.344 | 0.166 | 0.0446 |
| 0.55 | 0.473 | 0.205 | 0.0476 |
| 0.60 | 0.665 | 0.303 | 0.0529 |
| 0.65 | 0.933 | 0.478 | 0.0585 |
| 0.70 | 1.3 | 0.768 | 0.0656 |
| 0.75 | 1.97 | 1.21 | 0.0868 |
| 0.80 | 4.47 | 2.06 | 0.222 |
| 0.85 | 18.2 | 6.56 | 1.14 |

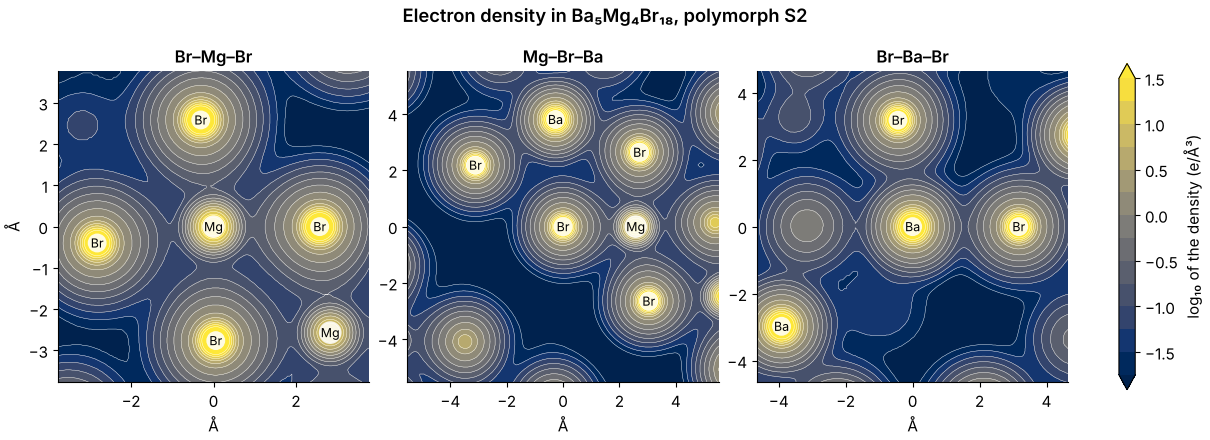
The density of all electrons in planes through Br–Mg–Br, Mg–Br–Ba and Br–Ba–Br, with contours a quarter of a decade apart. Atoms within 0.35 Å of a plane are labelled.

The electron localisation function, ELF, is near 1 where electrons pair, 0.5 in a uniform gas, and near 0 between closed shells. It was found from the smooth valence orbitals on a grid of 42×48×192 points, so it is only qualitative near a nucleus, and means nothing inside the cores. These are its values along the same lines.

| Share | Mg–Br | Ba–Br | Ba–Mg |
| --- | --- | --- | --- |
| 0.25 | 0.28 | 0.89 | 0.86 |
| 0.30 | 0.51 | 0.87 | 0.68 |
| 0.35 | 0.68 | 0.74 | 0.25 |
| 0.40 | 0.78 | 0.39 | 0.05 |
| 0.45 | 0.83 | 0.14 | 0.02 |
| 0.50 | 0.86 | 0.12 | 0.03 |
| 0.55 | 0.87 | 0.36 | 0.04 |
| 0.60 | 0.88 | 0.69 | 0.05 |
| 0.65 | 0.89 | 0.83 | 0.06 |
| 0.70 | 0.88 | 0.88 | 0.07 |
| 0.75 | 0.85 | 0.88 | 0.06 |

| Pair | Mean ELF where the density is least |
| --- | --- |
| Mg–Br | 0.63 |
| Ba–Br | 0.09 |
| Ba–Mg | 0.03 |

Only the outer shell of Mg counts in this ELF, which raises it beside that element even where a bond is ionic. A high value there doesn't show covalent bonding.

Its maxima above 0.6 that lie over 0.45 Å from every nucleus mark bonding pairs, lone pairs, or the closed outer shell of an anion or a cation. One this close to a heavy atom can lie inside its core. In a void with almost no density the function is unreliable. Those over 0.5 Å beyond the nearest atom's covalent radius aren't listed. This is the highest beside each site.

| Nearest site | ELF | Fractional position | Distance (Å) | Next nearest | Its distance (Å) |
| --- | --- | --- | --- | --- | --- |
| Ba5 | 0.92 | 0.762 0.312 0.781 | 0.86 | Br27 | 2.86 |
| Ba2 | 0.91 | 0.738 0.646 0.135 | 0.83 | Br18 | 2.80 |
| Ba1 | 0.91 | 0.262 0.833 0.818 | 0.83 | Br2 | 2.97 |
| Ba4 | 0.91 | 0.286 0.438 0.344 | 0.85 | Br24 | 2.89 |
| Ba7 | 0.91 | 0.214 0.271 0.693 | 0.82 | Br27 | 2.82 |
| Ba10 | 0.91 | 0.548 0.146 0.552 | 0.83 | Br35 | 2.85 |
| Ba9 | 0.91 | 0.762 0.771 0.656 | 0.83 | Br33 | 2.74 |
| Ba3 | 0.91 | 0.262 0.125 0.141 | 0.85 | Br1 | 2.80 |
| Ba8 | 0.91 | 0.381 0.646 0.531 | 0.87 | Br32 | 2.87 |
| Ba6 | 0.91 | 0.786 0.938 0.349 | 0.83 | Br23 | 2.62 |
| Br10 | 0.91 | 0.595 0.854 0.974 | 0.86 | Mg1 | 3.19 |
| Br14 | 0.91 | 0.095 0.729 0.021 | 0.85 | Mg5 | 3.12 |
| Br3 | 0.91 | 0.905 0.104 0.990 | 0.83 | Mg3 | 3.13 |
| Br5 | 0.91 | 0.405 0.229 0.943 | 0.82 | Mg4 | 3.04 |
| Br1 | 0.91 | 0.381 0.000 0.042 | 0.84 | Mg4 | 3.06 |
| Br6 | 0.91 | 0.095 0.958 0.922 | 0.83 | Mg1 | 3.02 |
| Br23 | 0.91 | 0.857 0.000 0.443 | 0.88 | Mg8 | 3.04 |
| Br24 | 0.91 | 0.548 0.667 0.406 | 0.82 | Mg7 | 3.03 |
| Br8 | 0.91 | 0.976 0.917 0.078 | 0.82 | Mg3 | 2.99 |
| Br21 | 0.91 | 0.500 0.896 0.458 | 0.86 | Mg8 | 2.98 |
| Br2 | 0.90 | 0.524 0.042 0.885 | 0.85 | Mg1 | 2.97 |
| Br28 | 0.90 | 0.167 0.521 0.411 | 0.82 | Mg7 | 3.05 |
| Br18 | 0.90 | 0.595 0.604 0.073 | 0.80 | Ba2 | 3.03 |
| Br36 | 0.90 | 0.167 0.208 0.547 | 0.83 | Mg8 | 3.00 |
| Br7 | 0.90 | 0.905 0.354 0.885 | 0.85 | Ba5 | 2.85 |
| Br11 | 0.90 | 0.524 0.104 0.240 | 0.81 | Br9 | 3.09 |
| Br25 | 0.90 | 0.476 0.062 0.375 | 0.80 | Ba6 | 2.62 |
| Br13 | 0.90 | 0.976 0.479 0.240 | 0.86 | Br4 | 2.96 |
| Br29 | 0.90 | 0.810 0.708 0.786 | 0.80 | Mg1 | 3.10 |
| Br34 | 0.90 | 0.786 0.354 0.312 | 0.88 | Mg7 | 3.00 |
| Br17 | 0.90 | 0.024 0.521 0.104 | 0.84 | Ba2 | 2.63 |
| Br20 | 0.90 | 0.262 0.854 0.339 | 0.84 | Br25 | 2.95 |
| Br15 | 0.90 | 0.738 0.250 0.172 | 0.82 | Mg3 | 2.99 |
| Br12 | 0.90 | 0.262 0.708 0.146 | 0.83 | Br17 | 2.94 |
| Br16 | 0.90 | 0.452 0.438 0.854 | 0.87 | Ba5 | 2.64 |
| Br32 | 0.90 | 0.548 0.479 0.490 | 0.80 | Ba8 | 2.68 |
| Br9 | 0.90 | 0.881 0.000 0.250 | 0.84 | Ba6 | 2.80 |
| Br4 | 0.90 | 0.643 0.583 0.234 | 0.82 | Ba2 | 2.73 |
| Br33 | 0.90 | 0.214 0.750 0.688 | 0.83 | Br35 | 3.22 |
| Br22 | 0.89 | 0.238 0.250 0.802 | 0.82 | Br16 | 3.13 |
| Br26 | 0.89 | 0.286 0.458 0.599 | 0.83 | Ba8 | 2.74 |
| Br19 | 0.89 | 0.738 0.708 0.552 | 0.81 | Ba8 | 3.41 |
| Br35 | 0.89 | 0.286 0.958 0.620 | 0.81 | Ba7 | 2.63 |
| Br30 | 0.89 | 0.762 0.271 0.667 | 0.84 | Br27 | 3.29 |
| Br27 | 0.89 | 0.405 0.438 0.719 | 0.85 | Ba7 | 2.44 |
| Br31 | 0.89 | 0.738 0.021 0.734 | 0.85 | Ba5 | 3.00 |

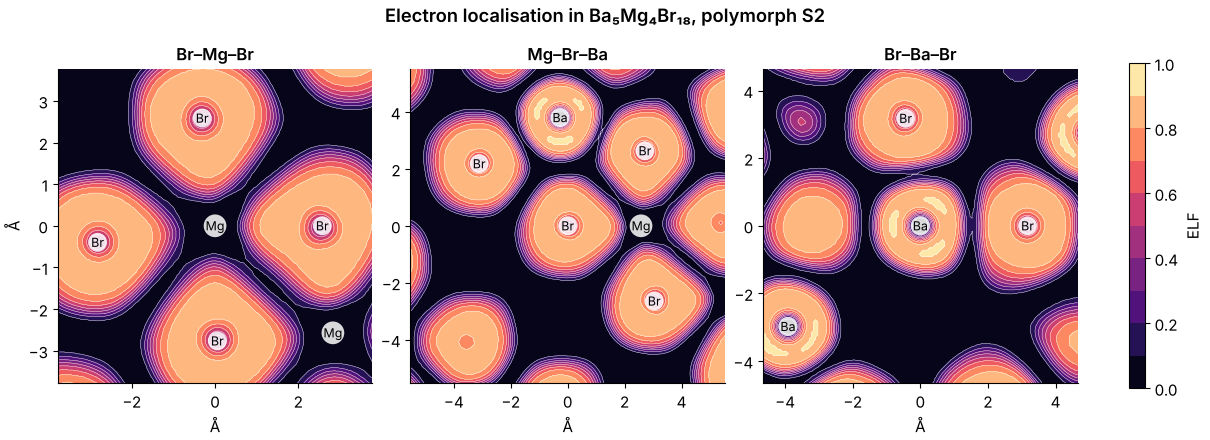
The electron localisation function of the valence electrons in planes through Br–Mg–Br, Mg–Br–Ba and Br–Ba–Br. Atoms within 0.35 Å of a plane are labelled, and values inside their cores mean nothing. Any specks or ragged edges where the density is low are numerical noise.

VASP averages an electron's electrostatic energy in the smooth density over a small sphere round each nucleus. Between atoms of one element, a lower energy tends to bind the core electrons more tightly. It isn't a core level, which also feels exchange and correlation, and the true shape of the atom's own shells inside its sphere. So calculated core levels can split by more or less. These are VASP's values in eV, with the atoms in order of atomic number.

```
 average (electrostatic) potential at core
       1 -43.2078       2 -43.1921       3 -43.1872       4 -43.3145       5 -43.3135
       6 -43.4070       7 -43.2515       8 -43.2308       9 -67.9560      10 -67.9145
      11 -68.3239      12 -68.2339      13 -68.3468      14 -67.8807      15 -68.4921
      16 -67.8085      17 -68.2145      18 -68.3426      19 -68.0861      20 -68.1656
      21 -68.1060      22 -68.3297      23 -68.0761      24 -68.4541      25 -68.4742
      26 -68.4479      27 -67.9309      28 -68.1432      29 -67.8680      30 -67.9679
      31 -68.0118      32 -67.7603      33 -68.4994      34 -67.9939      35 -68.0991
      36 -68.1987      37 -68.0572      38 -67.8432      39 -68.1167      40 -68.3767
      41 -67.6541      42 -68.0427      43 -68.1275      44 -68.0537      45 -90.7063
      46 -90.8547      47 -90.7574      48 -90.7686      49 -90.9146      50 -90.8470
      51 -90.7971      52 -90.9718      53 -90.8925      54 -90.8576
```

| Site | Energy at the core (eV) | Below the element's mean (eV) | Madelung potential of the Bader charges (V) | Of the nominal charges (V) |
| --- | --- | --- | --- | --- |
| Ba1 | -90.706 | -0.13 | -10.73 | -13.64 |
| Ba2 | -90.855 | +0.02 | -10.73 | -13.54 |
| Ba3 | -90.757 | -0.08 | -10.40 | -13.18 |
| Ba4 | -90.769 | -0.07 | -10.46 | -13.24 |
| Ba5 | -90.915 | +0.08 | -10.93 | -13.80 |
| Ba6 | -90.847 | +0.01 | -10.81 | -13.63 |
| Ba7 | -90.797 | -0.04 | -10.91 | -13.84 |
| Ba8 | -90.972 | +0.14 | -11.00 | -13.84 |
| Ba9 | -90.892 | +0.06 | -11.05 | -13.96 |
| Ba10 | -90.858 | +0.02 | -10.68 | -13.50 |
| Mg1 | -43.208 | -0.06 | -12.63 | -15.35 |
| Mg2 | -43.192 | -0.07 | -12.46 | -15.07 |
| Mg3 | -43.187 | -0.08 | -12.57 | -15.27 |
| Mg4 | -43.315 | +0.05 | -12.46 | -15.12 |
| Mg5 | -43.313 | +0.05 | -12.50 | -15.17 |
| Mg6 | -43.407 | +0.14 | -12.03 | -14.57 |
| Mg7 | -43.252 | -0.01 | -12.97 | -15.68 |
| Mg8 | -43.231 | -0.03 | -13.07 | -15.83 |
| Br1 | -67.956 | -0.17 | +6.75 | +8.09 |
| Br2 | -67.915 | -0.21 | +6.02 | +7.51 |
| Br3 | -68.324 | +0.20 | +7.70 | +9.06 |
| Br4 | -68.234 | +0.11 | +7.16 | +9.00 |
| Br5 | -68.347 | +0.22 | +7.94 | +9.36 |
| Br6 | -67.881 | -0.24 | +6.62 | +7.90 |
| Br7 | -68.492 | +0.37 | +8.49 | +10.02 |
| Br8 | -67.808 | -0.31 | +5.90 | +7.39 |
| Br9 | -68.215 | +0.09 | +7.13 | +8.97 |
| Br10 | -68.343 | +0.22 | +7.71 | +9.07 |
| Br11 | -68.086 | -0.04 | +6.82 | +8.55 |
| Br12 | -68.166 | +0.04 | +6.86 | +8.62 |
| Br13 | -68.106 | -0.02 | +6.84 | +8.59 |
| Br14 | -68.330 | +0.21 | +7.88 | +9.30 |
| Br15 | -68.076 | -0.05 | +6.91 | +8.68 |
| Br16 | -68.454 | +0.33 | +8.06 | +9.81 |
| Br17 | -68.474 | +0.35 | +8.20 | +10.03 |
| Br18 | -68.448 | +0.33 | +8.40 | +9.93 |
| Br19 | -67.931 | -0.19 | +5.82 | +7.37 |
| Br20 | -68.143 | +0.02 | +6.89 | +8.65 |
| Br21 | -67.868 | -0.25 | +6.01 | +7.49 |
| Br22 | -67.968 | -0.15 | +5.82 | +7.48 |
| Br23 | -68.012 | -0.11 | +7.08 | +8.50 |
| Br24 | -67.760 | -0.36 | +5.91 | +7.42 |
| Br25 | -68.499 | +0.38 | +7.94 | +9.71 |
| Br26 | -67.994 | -0.13 | +5.99 | +7.68 |
| Br27 | -68.099 | -0.02 | +6.10 | +7.86 |
| Br28 | -68.199 | +0.08 | +7.40 | +8.90 |
| Br29 | -68.057 | -0.06 | +7.06 | +8.75 |
| Br30 | -67.843 | -0.28 | +5.82 | +7.36 |
| Br31 | -68.117 | -0.01 | +6.33 | +8.11 |
| Br32 | -68.377 | +0.25 | +7.65 | +9.29 |
| Br33 | -67.654 | -0.47 | +5.53 | +7.05 |
| Br34 | -68.043 | -0.08 | +6.79 | +8.52 |
| Br35 | -68.127 | +0.01 | +6.27 | +8.03 |
| Br36 | -68.054 | -0.07 | +7.09 | +8.74 |

The Madelung potentials are Ewald sums over point charges at the other nuclei. A higher one binds electrons more tightly, but it leaves out the atom's own charge and the shapes of its neighbours, so it need not follow small shifts. Their energy, E = ½ Σ qV, is -4.99 eV per atom with the Bader charges and -7.62 with the nominal ones.

## Thermal expansion and heat capacity of polymorph S2

The phonons here are calculated in the learned interatomic potential that was used for the structure search.

A harmonic crystal doesn't expand. A real one does because its frequencies change with strain, so that straining it can lower the phonons' free energy at the cost of some elastic energy. Two routes are taken. The first expands to first order about the static structure, which gives every direction. The second finds the least of the free energy over several volumes, which also gives the bulk modulus against temperature, but it keeps the static shape of the cell at each volume. Neither includes the change of frequency that the phonons' own amplitudes bring.

### Polymorph S2

The structure (P1, 54 atoms) was taken from DFT and relaxed again in the learned potential, since phonons need a structure at rest in the forces that are used. Its volume went from 32.447 to 32.079 Å³ per atom, a change of −1.1%, and the furthest that an atom moved within the cell was 0.047 Å. The conventional cell is then a = 6.834, b = 8.056 and c = 31.573 Å, with α = 94.7°, β = 90.8° and γ = 90.5°.

The force constants come from moving each of the 54 atoms of the primitive cell by ±0.02 Å along three axes, in a supercell of 1242 atoms whose shortest repeat is 36.6 Å. On a mesh of 12×10×2 wave vectors, which avoids Γ, the frequencies reach 9.38 THz and average 3.41 THz. The lowest is 0.13 THz, so none is imaginary.

The mesh's modes are spread as follows, per atom of the crystal. Each mode is divided among the elements by their shares of its kinetic energy.

| Frequency (THz) | All | Mg | Br | Ba |
| --- | --- | --- | --- | --- |
| 0.00 to 0.31 | 0.0046 | 0.0002 | 0.0029 | 0.0016 |
| 0.31 to 0.63 | 0.0412 | 0.0011 | 0.0242 | 0.0158 |
| 0.63 to 0.94 | 0.0981 | 0.0030 | 0.0630 | 0.0322 |
| 0.94 to 1.25 | 0.1461 | 0.0038 | 0.0959 | 0.0465 |
| 1.25 to 1.56 | 0.1552 | 0.0045 | 0.0965 | 0.0543 |
| 1.56 to 1.88 | 0.1793 | 0.0062 | 0.1159 | 0.0573 |
| 1.88 to 2.19 | 0.1864 | 0.0065 | 0.1374 | 0.0425 |
| 2.19 to 2.50 | 0.2446 | 0.0093 | 0.1920 | 0.0433 |
| 2.50 to 2.82 | 0.2549 | 0.0066 | 0.2048 | 0.0435 |
| 2.82 to 3.13 | 0.2619 | 0.0060 | 0.2170 | 0.0388 |
| 3.13 to 3.44 | 0.2239 | 0.0050 | 0.1779 | 0.0410 |
| 3.44 to 3.75 | 0.2176 | 0.0043 | 0.1701 | 0.0431 |
| 3.75 to 4.07 | 0.2088 | 0.0039 | 0.1689 | 0.0360 |
| 4.07 to 4.38 | 0.1872 | 0.0035 | 0.1518 | 0.0319 |
| 4.38 to 4.69 | 0.1085 | 0.0015 | 0.0873 | 0.0197 |
| 4.69 to 5.01 | 0.0370 | 0.0006 | 0.0319 | 0.0045 |
| 5.01 to 5.32 | 0.0185 | 0.0137 | 0.0046 | 0.0001 |
| 5.32 to 5.63 | 0.0160 | 0.0124 | 0.0036 | 0.0001 |
| 5.63 to 5.94 | 0.0046 | 0.0037 | 0.0009 | 0.0000 |
| 5.94 to 6.26 | 0.0392 | 0.0310 | 0.0080 | 0.0003 |
| 6.26 to 6.57 | 0.0299 | 0.0252 | 0.0044 | 0.0003 |
| 6.57 to 6.88 | 0.0475 | 0.0396 | 0.0075 | 0.0005 |
| 6.88 to 7.19 | 0.0407 | 0.0345 | 0.0058 | 0.0004 |
| 7.19 to 7.51 | 0.0485 | 0.0415 | 0.0066 | 0.0004 |
| 7.51 to 7.82 | 0.0444 | 0.0385 | 0.0055 | 0.0005 |
| 7.82 to 8.13 | 0.0353 | 0.0314 | 0.0036 | 0.0003 |
| 8.13 to 8.45 | 0.0483 | 0.0430 | 0.0049 | 0.0004 |
| 8.45 to 8.76 | 0.0279 | 0.0248 | 0.0029 | 0.0002 |
| 8.76 to 9.07 | 0.0330 | 0.0299 | 0.0031 | 0.0001 |
| 9.07 to 9.38 | 0.0103 | 0.0092 | 0.0011 | 0.0000 |

#### Heat capacity and entropy

With x = hν/kT, a mode adds k·x²eˣ/(eˣ − 1)² to the heat capacity, k[x/(eˣ − 1) − ln(1 − e⁻ˣ)] to the entropy, and hν/2 + kT ln(1 − e⁻ˣ) to the free energy. These are averaged over the mesh, and given per atom. The mean square frequency is 15.49 THz², which corresponds to a Debye temperature of (h/k)·√(5⟨ν²⟩/3) = 244 K.

| T (K) | Free energy (meV) | Energy (meV) | Entropy (k) | Cv (k) | Cv (J/(g K)) |
| --- | --- | --- | --- | --- | --- |
| 0 | 21.18 | 21.18 | 0.0000 | 0.0000 | 0.0000 |
| 30 | 20.81 | 21.95 | 0.4380 | 0.8195 | 0.0828 |
| 40 | 20.31 | 22.82 | 0.7274 | 1.2015 | 0.1214 |
| 50 | 19.56 | 24.00 | 1.0308 | 1.5186 | 0.1534 |
| 75 | 16.54 | 27.90 | 1.7585 | 2.0551 | 0.2076 |
| 100 | 12.05 | 32.69 | 2.3956 | 2.3618 | 0.2386 |
| 125 | 6.28 | 37.99 | 2.9441 | 2.5470 | 0.2573 |
| 150 | −0.59 | 43.62 | 3.4197 | 2.6649 | 0.2692 |
| 200 | −17.08 | 55.42 | 4.2069 | 2.7981 | 0.2827 |
| 250 | −36.62 | 67.64 | 4.8394 | 2.8663 | 0.2896 |
| 300 | −58.63 | 80.08 | 5.3657 | 2.9053 | 0.2935 |
| 350 | −82.75 | 92.65 | 5.8155 | 2.9296 | 0.2960 |
| 400 | −108.67 | 105.31 | 6.2078 | 2.9457 | 0.2976 |
| 450 | −136.18 | 118.03 | 6.5555 | 2.9568 | 0.2987 |
| 500 | −165.11 | 130.79 | 6.8674 | 2.9649 | 0.2995 |
| 600 | −226.69 | 156.39 | 7.4090 | 2.9755 | 0.3006 |
| 700 | −292.56 | 182.06 | 7.8682 | 2.9820 | 0.3013 |
| 800 | −362.12 | 207.77 | 8.2667 | 2.9862 | 0.3017 |
| 900 | −434.90 | 233.52 | 8.6186 | 2.9890 | 0.3020 |
| 1000 | −510.55 | 259.29 | 8.9336 | 2.9911 | 0.3022 |

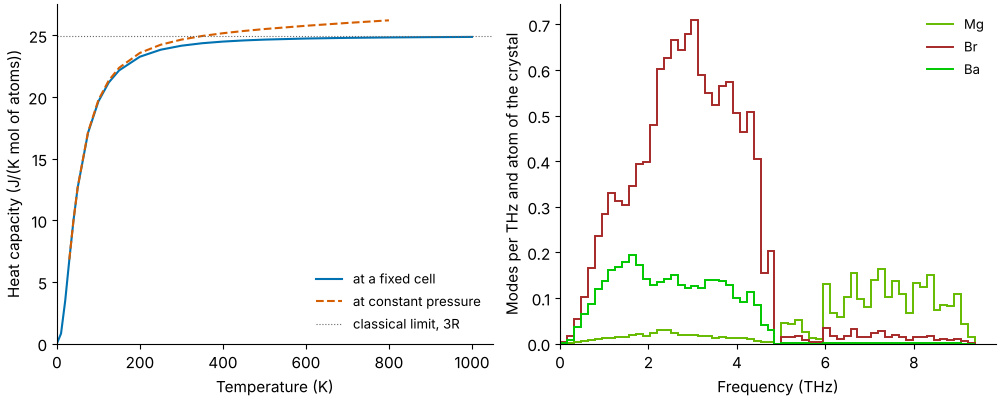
The lattice's heat capacity in S2 (left), and the density of the phonons from which it comes, divided among the elements by their shares of each mode's kinetic energy (right). The curve at constant pressure ends before the strain from warming passes 1.7% in the mean or 3% in one direction.

#### Stiffness

The cell was strained by ±0.6% in each of the six Voigt directions, with shears as engineering strains, and its atoms were relaxed each time. x, y and z are the Cartesian axes in which the conventional cell's unit vectors are a = (1.000, 0.000, 0.000), b = (−0.009, 1.000, 0.000), c = (−0.014, −0.082, 0.996). Stresses are in GPa, and positive in tension.

| Strain | xx | yy | zz | yz | xz | xy | Energy (meV/atom) | Largest shift (Å) |
| --- | --- | --- | --- | --- | --- | --- | --- | --- |
| +xx | 0.183 | 0.088 | 0.110 | −0.015 | −0.012 | −0.008 | 0.114 | 0.035 |
| −xx | −0.190 | −0.093 | −0.116 | 0.015 | 0.012 | 0.008 | 0.118 | 0.029 |
| +yy | 0.088 | 0.157 | 0.107 | −0.016 | −0.010 | 0.003 | 0.098 | 0.030 |
| −yy | −0.093 | −0.161 | −0.112 | 0.015 | 0.010 | −0.003 | 0.099 | 0.029 |
| +zz | 0.110 | 0.106 | 0.193 | −0.026 | 0.007 | −0.006 | 0.117 | 0.029 |
| −zz | −0.116 | −0.113 | −0.201 | 0.025 | −0.007 | 0.006 | 0.123 | 0.028 |
| +yz | −0.015 | −0.017 | −0.027 | 0.075 | −0.001 | −0.004 | 0.048 | 0.026 |
| −yz | 0.013 | 0.015 | 0.024 | −0.075 | 0.001 | 0.004 | 0.048 | 0.025 |
| +xz | −0.012 | −0.011 | 0.007 | −0.001 | 0.075 | −0.009 | 0.048 | 0.014 |
| −xz | 0.011 | 0.010 | −0.008 | 0.001 | −0.075 | 0.009 | 0.048 | 0.014 |
| +xy | −0.008 | 0.003 | −0.005 | −0.004 | −0.009 | 0.058 | 0.038 | 0.020 |
| −xy | 0.008 | −0.003 | 0.005 | 0.004 | 0.009 | −0.058 | 0.037 | 0.021 |

Each column of the stiffness is the difference between two such stresses over 0.012. So C₁₁ = (0.183 − (−0.190))/0.012 = 31.1 GPa. Making the matrix symmetric and giving it the relaxed structure's symmetry changes no entry by more than 0.1 GPa.

| C (GPa) | xx | yy | zz | yz | xz | xy |
| --- | --- | --- | --- | --- | --- | --- |
| xx | 31.1 | 15.1 | 18.9 | −2.4 | −2.0 | −1.3 |
| yy | 15.1 | 26.5 | 18.3 | −2.6 | −1.7 | 0.5 |
| zz | 18.9 | 18.3 | 32.8 | −4.2 | 1.2 | −0.9 |
| yz | −2.4 | −2.6 | −4.2 | 12.5 | −0.2 | −0.7 |
| xz | −2.0 | −1.7 | 1.2 | −0.2 | 12.5 | −1.5 |
| xy | −1.3 | 0.5 | −0.9 | −0.7 | −1.5 | 9.7 |

Its least eigenvalue is 8.5 GPa, so it resists every strain. Its inverse is the compliance S, and one over the sum of S's upper left nine entries is the static bulk modulus under even pressure, 20.3 GPa.

#### Grüneisen parameters

The force constants were calculated again in each of the twelve strained cells. A mode with eigenvector e and angular frequency ω then has γᵢ = −⟨e|∂D/∂εᵢ|e⟩/(2ω²) = −∂ln ω/∂εᵢ, where D is the dynamical matrix, and its volume parameter is the mean of γ along x, y and z. The optical modes at Γ are these. Modes within 0.005 THz share their mean. No separate long-range electric term is added to the phonons, so the splitting of longitudinal from transverse optical modes is missing at Γ and rough near it.

| Mode | THz | Mostly | γ xx | γ yy | γ zz | γ volume |
| --- | --- | --- | --- | --- | --- | --- |
| 4 | 0.47 | Br 61% | 2.22 | 3.41 | 3.34 | 2.99 |
| 5 | 0.51 | Br 58% | 1.19 | 0.21 | 2.01 | 1.14 |
| 6 | 0.55 | Br 72% | −0.06 | 0.76 | 2.30 | 1.00 |
| 7 | 0.62 | Br 71% | 1.38 | 1.25 | 2.27 | 1.63 |
| 8 | 0.83 | Br 61% | 0.88 | 1.62 | 2.71 | 1.74 |
| 9 | 0.88 | Br 71% | 0.28 | 1.88 | 2.62 | 1.59 |
| 10 | 0.95 | Br 71% | 1.00 | 0.61 | 3.64 | 1.75 |
| 11 | 0.98 | Br 58% | 0.88 | 1.38 | 1.41 | 1.22 |
| 12 | 1.01 | Br 70% | 1.88 | 1.58 | 1.30 | 1.59 |
| 13 | 1.10 | Br 65% | 1.00 | 1.51 | 1.74 | 1.42 |
| 14 | 1.15 | Br 68% | −1.94 | 1.73 | 1.48 | 0.42 |
| 15 | 1.25 | Br 63% | 1.95 | 2.54 | 1.98 | 2.15 |
| 16 | 1.29 | Br 72% | 2.25 | 2.33 | 1.66 | 2.08 |
| 17 | 1.32 | Br 82% | −2.69 | 1.97 | 2.56 | 0.61 |
| 18 | 1.38 | Br 58% | 1.14 | 1.29 | 0.91 | 1.11 |
| 19 | 1.41 | Ba 50% | −0.22 | 1.05 | 1.64 | 0.82 |
| 20 | 1.47 | Br 54% | −0.16 | 1.30 | 0.98 | 0.70 |
| 21 | 1.49 | Br 59% | 0.99 | 1.58 | 1.83 | 1.47 |
| 22 | 1.52 | Br 59% | 0.15 | 1.73 | 1.12 | 1.00 |
| 23 | 1.56 | Br 57% | 0.71 | 1.60 | 1.24 | 1.18 |
| 24 | 1.57 | Br 75% | 1.58 | 2.14 | 1.46 | 1.73 |
| 25 | 1.61 | Br 66% | 1.04 | 1.69 | 1.17 | 1.30 |
| 26 | 1.65 | Br 56% | 0.50 | 1.11 | 1.51 | 1.04 |
| 27 | 1.67 | Br 60% | 0.81 | 1.27 | 1.61 | 1.23 |
| 28 | 1.71 | Br 57% | 0.94 | 1.56 | 1.17 | 1.23 |
| 29 | 1.76 | Br 68% | 1.16 | 1.78 | 1.61 | 1.52 |
| 30 | 1.77 | Br 66% | 0.20 | 1.31 | 0.74 | 0.75 |
| 31 | 1.82 | Br 61% | 0.95 | 1.17 | 0.93 | 1.02 |
| 32 | 1.82 | Br 64% | 0.95 | 1.17 | 0.93 | 1.02 |
| 33 | 1.85 | Br 62% | −0.44 | 1.44 | 1.06 | 0.69 |
| 34 | 1.87 | Br 73% | 0.82 | 1.09 | 1.11 | 1.00 |
| 35 | 1.92 | Br 68% | 1.25 | 1.39 | 1.85 | 1.49 |
| 36 | 1.95 | Br 66% | 0.79 | 1.69 | 1.72 | 1.40 |
| 37 | 2.00 | Br 69% | 0.22 | 1.27 | 1.16 | 0.88 |
| 38 | 2.03 | Br 73% | 1.18 | 0.93 | 1.19 | 1.10 |
| 39 | 2.06 | Br 77% | 1.17 | 0.99 | 1.28 | 1.15 |
| 40 | 2.11 | Br 70% | 0.82 | 1.12 | 1.24 | 1.06 |
| 41 | 2.12 | Br 80% | 0.80 | 1.50 | 1.40 | 1.23 |
| 42 | 2.15 | Br 72% | 0.78 | 1.38 | 0.98 | 1.05 |
| 43 | 2.16 | Br 64% | 0.91 | 1.49 | 1.05 | 1.15 |
| 44 | 2.17 | Br 64% | 0.67 | 1.09 | 0.84 | 0.87 |
| 45 | 2.20 | Br 78% | −0.12 | 1.36 | 1.08 | 0.77 |
| 46 | 2.25 | Br 73% | 0.73 | 1.53 | 1.30 | 1.18 |
| 47 | 2.27 | Br 70% | 0.60 | 1.41 | 1.33 | 1.11 |
| 48 | 2.27 | Br 76% | 0.42 | 1.03 | 0.96 | 0.80 |
| 49 | 2.29 | Br 80% | 0.77 | 1.01 | 0.98 | 0.92 |
| 50 | 2.31 | Br 78% | 1.51 | 0.58 | 0.59 | 0.90 |
| 51 | 2.33 | Br 85% | 1.59 | 1.23 | 0.85 | 1.22 |
| 52 | 2.38 | Br 82% | 1.29 | 1.42 | 1.06 | 1.26 |
| 53 | 2.39 | Br 78% | 0.90 | 1.16 | 1.17 | 1.08 |
| 54 | 2.41 | Br 77% | 1.32 | 1.12 | 1.07 | 1.17 |
| 55 | 2.42 | Br 70% | 0.29 | 1.53 | 1.11 | 0.98 |
| 56 | 2.45 | Br 75% | 0.94 | 0.89 | 1.07 | 0.97 |
| 57 | 2.48 | Br 77% | 1.04 | 1.13 | 1.26 | 1.14 |
| 58 | 2.52 | Br 72% | 0.18 | 1.14 | 1.48 | 0.93 |
| 59 | 2.54 | Br 88% | 1.50 | 1.44 | 1.39 | 1.44 |
| 60 | 2.56 | Br 82% | 1.02 | 1.16 | 1.14 | 1.11 |
| 61 | 2.57 | Br 80% | 0.97 | 1.00 | 1.23 | 1.07 |
| 62 | 2.59 | Br 83% | 1.33 | 1.29 | 1.34 | 1.32 |
| 63 | 2.61 | Br 84% | 1.22 | 1.00 | 1.20 | 1.14 |
| 64 | 2.63 | Br 77% | 1.03 | 1.34 | 1.48 | 1.28 |
| 65 | 2.64 | Br 68% | 0.77 | 1.42 | 1.50 | 1.23 |
| 66 | 2.66 | Br 74% | 1.44 | 1.17 | 1.11 | 1.24 |
| 67 | 2.68 | Br 79% | 1.31 | 1.36 | 1.82 | 1.50 |
| 68 | 2.72 | Br 84% | 1.55 | 1.15 | 1.14 | 1.28 |
| 69 | 2.75 | Br 84% | 1.09 | 1.09 | 1.31 | 1.16 |
| 70 | 2.77 | Br 87% | 1.39 | 1.27 | 1.30 | 1.32 |
| 71 | 2.79 | Br 86% | 1.75 | 1.22 | 1.22 | 1.39 |
| 72 | 2.85 | Br 91% | 2.09 | 1.11 | 1.12 | 1.44 |
| 73 | 2.86 | Br 80% | 1.27 | 1.04 | 1.36 | 1.22 |
| 74 | 2.88 | Br 86% | 1.21 | 1.24 | 1.59 | 1.35 |
| 75 | 2.89 | Br 77% | 1.29 | 1.15 | 1.12 | 1.19 |
| 76 | 2.91 | Br 82% | 1.43 | 1.11 | 1.34 | 1.29 |
| 77 | 2.93 | Br 90% | 2.24 | 0.99 | 1.34 | 1.52 |
| 78 | 2.95 | Br 82% | 1.60 | 1.13 | 1.28 | 1.34 |
| 79 | 2.97 | Br 81% | 0.99 | 1.27 | 1.51 | 1.25 |
| 80 | 2.98 | Br 85% | 1.48 | 0.84 | 0.99 | 1.10 |
| 81 | 3.02 | Br 82% | 1.11 | 1.04 | 1.02 | 1.06 |
| 82 | 3.02 | Br 78% | 1.11 | 1.04 | 1.02 | 1.06 |
| 83 | 3.04 | Br 81% | 1.03 | 1.41 | 1.19 | 1.21 |
| 84 | 3.05 | Br 87% | 1.19 | 0.89 | 1.06 | 1.04 |
| 85 | 3.08 | Br 80% | 1.16 | 0.87 | 0.87 | 0.97 |
| 86 | 3.11 | Br 90% | 1.45 | 0.99 | 1.14 | 1.19 |
| 87 | 3.14 | Br 89% | 1.21 | 1.06 | 1.10 | 1.12 |
| 88 | 3.16 | Br 82% | 1.14 | 1.12 | 1.16 | 1.14 |
| 89 | 3.18 | Br 89% | 1.32 | 0.94 | 1.10 | 1.12 |
| 90 | 3.22 | Br 74% | 1.35 | 1.32 | 1.20 | 1.29 |
| 91 | 3.23 | Br 86% | 1.06 | 0.98 | 0.89 | 0.98 |
| 92 | 3.26 | Br 82% | 1.44 | 1.27 | 1.10 | 1.27 |
| 93 | 3.29 | Br 85% | 1.38 | 1.48 | 1.34 | 1.40 |
| 94 | 3.32 | Br 79% | 1.17 | 1.06 | 1.27 | 1.17 |
| 95 | 3.36 | Br 80% | 0.78 | 0.84 | 1.31 | 0.98 |
| 96 | 3.39 | Br 74% | 1.07 | 1.28 | 1.24 | 1.20 |
| 97 | 3.42 | Br 74% | 1.11 | 1.06 | 1.00 | 1.05 |
| 98 | 3.44 | Br 81% | 0.98 | 0.98 | 1.10 | 1.02 |
| 99 | 3.50 | Br 74% | 1.14 | 1.32 | 0.89 | 1.12 |
| 100 | 3.51 | Br 80% | 1.13 | 1.30 | 1.25 | 1.23 |
| 101 | 3.55 | Br 82% | 0.81 | 0.96 | 0.99 | 0.92 |
| 102 | 3.58 | Br 83% | 0.78 | 0.98 | 1.01 | 0.92 |
| 103 | 3.61 | Br 75% | 0.95 | 1.28 | 1.45 | 1.22 |
| 104 | 3.68 | Br 81% | 0.84 | 1.09 | 0.82 | 0.91 |
| 105 | 3.69 | Br 86% | 1.06 | 0.94 | 1.22 | 1.07 |
| 106 | 3.71 | Br 73% | 0.86 | 1.25 | 1.14 | 1.08 |
| 107 | 3.75 | Br 75% | 1.14 | 1.10 | 0.99 | 1.08 |
| 108 | 3.77 | Br 79% | 0.90 | 1.18 | 1.13 | 1.07 |
| 109 | 3.77 | Br 77% | 0.90 | 1.18 | 1.13 | 1.07 |
| 110 | 3.80 | Br 77% | 1.06 | 0.85 | 1.32 | 1.08 |
| 111 | 3.80 | Br 78% | 1.07 | 1.14 | 1.01 | 1.08 |
| 112 | 3.85 | Br 78% | 0.60 | 0.94 | 1.21 | 0.92 |
| 113 | 3.88 | Br 75% | 1.11 | 1.29 | 1.25 | 1.22 |
| 114 | 3.88 | Br 83% | 1.11 | 1.29 | 1.25 | 1.22 |
| 115 | 3.90 | Br 84% | 1.41 | 1.40 | 1.17 | 1.33 |
| 116 | 3.95 | Br 78% | 1.05 | 1.38 | 1.31 | 1.25 |
| 117 | 3.96 | Br 86% | 0.84 | 0.92 | 0.98 | 0.91 |
| 118 | 3.98 | Br 81% | 0.70 | 1.05 | 1.32 | 1.02 |
| 119 | 4.00 | Br 85% | 0.93 | 1.01 | 0.97 | 0.97 |
| 120 | 4.03 | Br 81% | 0.82 | 0.88 | 1.11 | 0.94 |
| 121 | 4.04 | Br 79% | 0.95 | 1.06 | 1.39 | 1.14 |
| 122 | 4.07 | Br 86% | 1.07 | 0.91 | 1.22 | 1.07 |
| 123 | 4.11 | Br 81% | 1.02 | 0.97 | 1.17 | 1.06 |
| 124 | 4.13 | Br 78% | 0.69 | 0.89 | 1.20 | 0.93 |
| 125 | 4.14 | Br 84% | 0.69 | 0.89 | 1.20 | 0.93 |
| 126 | 4.21 | Br 78% | 1.13 | 1.05 | 1.24 | 1.14 |
| 127 | 4.23 | Br 86% | 0.96 | 1.05 | 0.86 | 0.96 |
| 128 | 4.26 | Br 89% | 0.92 | 0.68 | 0.89 | 0.83 |
| 129 | 4.29 | Br 76% | 1.03 | 0.95 | 1.24 | 1.07 |
| 130 | 4.30 | Br 77% | 1.24 | 1.09 | 1.52 | 1.28 |
| 131 | 4.36 | Br 84% | 0.56 | 0.91 | 0.96 | 0.81 |
| 132 | 4.41 | Br 89% | 1.04 | 0.82 | 1.37 | 1.08 |
| 133 | 4.44 | Br 88% | 1.52 | 0.82 | 0.95 | 1.09 |
| 134 | 4.51 | Br 72% | 1.08 | 0.94 | 1.20 | 1.07 |
| 135 | 4.56 | Br 76% | 1.19 | 0.80 | 1.27 | 1.09 |
| 136 | 4.65 | Br 83% | 1.27 | 0.79 | 1.39 | 1.15 |
| 137 | 4.76 | Br 87% | 1.36 | 0.89 | 1.50 | 1.25 |
| 138 | 4.82 | Br 73% | 1.29 | 1.04 | 1.39 | 1.24 |
| 139 | 5.04 | Mg 74% | 4.98 | 0.31 | 0.85 | 2.05 |
| 140 | 5.48 | Mg 76% | 4.36 | 0.40 | 0.23 | 1.67 |
| 141 | 6.07 | Mg 81% | 3.70 | 0.26 | 0.15 | 1.37 |
| 142 | 6.11 | Mg 76% | 1.89 | 0.53 | 1.24 | 1.22 |
| 143 | 6.24 | Mg 81% | 1.37 | 0.52 | 1.82 | 1.23 |
| 144 | 6.41 | Mg 82% | 1.57 | 0.93 | 1.32 | 1.27 |
| 145 | 6.60 | Mg 81% | 1.11 | 1.37 | 0.75 | 1.08 |
| 146 | 6.60 | Mg 87% | 1.11 | 1.37 | 0.75 | 1.08 |
| 147 | 6.91 | Mg 84% | 0.69 | 0.69 | 0.95 | 0.78 |
| 148 | 7.10 | Mg 84% | 1.54 | 0.45 | 0.87 | 0.95 |
| 149 | 7.21 | Mg 85% | 1.69 | 0.46 | 0.94 | 1.03 |
| 150 | 7.31 | Mg 87% | 0.78 | 1.02 | 1.31 | 1.04 |
| 151 | 7.40 | Mg 87% | 1.14 | 0.66 | 0.63 | 0.81 |
| 152 | 7.50 | Mg 87% | 0.95 | 0.48 | 0.42 | 0.61 |
| 153 | 7.65 | Mg 89% | 0.92 | 0.68 | 1.12 | 0.91 |
| 154 | 7.66 | Mg 88% | 0.61 | 0.62 | 0.79 | 0.67 |
| 155 | 7.90 | Mg 91% | 0.83 | 0.73 | 0.49 | 0.68 |
| 156 | 7.99 | Mg 87% | 1.21 | 0.29 | 0.17 | 0.56 |
| 157 | 8.12 | Mg 89% | 0.73 | 0.31 | 0.66 | 0.57 |
| 158 | 8.34 | Mg 89% | 0.40 | 0.23 | 0.41 | 0.35 |
| 159 | 8.63 | Mg 89% | 0.84 | 0.43 | 1.08 | 0.78 |
| 160 | 8.68 | Mg 89% | 0.73 | 0.59 | 1.19 | 0.83 |
| 161 | 8.80 | Mg 91% | 0.63 | 0.47 | 0.86 | 0.65 |
| 162 | 9.21 | Mg 88% | 1.22 | 0.55 | 1.25 | 1.00 |

Over the whole mesh, with the branches numbered by frequency at each wave vector:

| Branch | Range (THz) | Mean γ | Its standard deviation | Heat capacity at 300 K (k) | Mostly |
| --- | --- | --- | --- | --- | --- |
| 1 | 0.13 to 0.66 | −3.04 | 3.21 | 1.000 | Br 56% |
| 2 | 0.17 to 0.72 | −0.30 | 1.82 | 0.999 | Br 60% |
| 3 | 0.28 to 0.78 | 1.25 | 0.94 | 0.999 | Br 62% |
| 4 | 0.35 to 0.85 | 0.44 | 0.97 | 0.999 | Br 63% |
| 5 | 0.42 to 0.89 | 0.84 | 0.84 | 0.999 | Br 64% |
| 6 | 0.58 to 0.92 | 0.98 | 0.74 | 0.999 | Br 64% |
| 7 | 0.66 to 0.96 | 0.65 | 1.07 | 0.998 | Br 65% |
| 8 | 0.73 to 0.99 | 0.93 | 0.98 | 0.998 | Br 66% |
| 9 | 0.84 to 1.04 | 1.00 | 0.69 | 0.998 | Br 66% |
| 10 | 0.92 to 1.07 | 0.95 | 0.64 | 0.998 | Br 66% |
| 11 | 1.00 to 1.11 | 0.93 | 0.61 | 0.998 | Br 67% |
| 12 | 1.06 to 1.13 | 1.13 | 0.36 | 0.997 | Br 65% |
| 13 | 1.11 to 1.17 | 1.15 | 0.45 | 0.997 | Br 65% |
| 14 | 1.14 to 1.21 | 1.24 | 0.39 | 0.997 | Br 67% |
| 15 | 1.17 to 1.26 | 1.28 | 0.34 | 0.997 | Br 65% |
| 16 | 1.20 to 1.30 | 1.23 | 0.37 | 0.997 | Br 65% |
| 17 | 1.21 to 1.35 | 1.19 | 0.31 | 0.996 | Br 63% |
| 18 | 1.25 to 1.38 | 1.14 | 0.29 | 0.996 | Br 63% |
| 19 | 1.27 to 1.42 | 1.23 | 0.24 | 0.996 | Br 63% |
| 20 | 1.30 to 1.47 | 1.19 | 0.25 | 0.996 | Br 63% |
| 21 | 1.35 to 1.51 | 1.18 | 0.21 | 0.996 | Br 62% |
| 22 | 1.39 to 1.56 | 1.27 | 0.18 | 0.995 | Br 61% |
| 23 | 1.42 to 1.59 | 1.29 | 0.19 | 0.995 | Br 61% |
| 24 | 1.46 to 1.62 | 1.25 | 0.22 | 0.995 | Br 61% |
| 25 | 1.48 to 1.65 | 1.24 | 0.16 | 0.995 | Br 61% |
| 26 | 1.52 to 1.68 | 1.14 | 0.21 | 0.994 | Br 60% |
| 27 | 1.57 to 1.70 | 1.20 | 0.17 | 0.994 | Br 63% |
| 28 | 1.61 to 1.74 | 1.16 | 0.17 | 0.994 | Br 62% |
| 29 | 1.64 to 1.77 | 1.13 | 0.17 | 0.994 | Br 63% |
| 30 | 1.67 to 1.80 | 1.16 | 0.15 | 0.994 | Br 65% |
| 31 | 1.71 to 1.84 | 1.12 | 0.14 | 0.993 | Br 67% |
| 32 | 1.76 to 1.85 | 1.10 | 0.17 | 0.993 | Br 68% |
| 33 | 1.78 to 1.89 | 1.07 | 0.19 | 0.993 | Br 68% |
| 34 | 1.82 to 1.91 | 1.09 | 0.16 | 0.993 | Br 69% |
| 35 | 1.84 to 1.95 | 1.10 | 0.16 | 0.992 | Br 69% |
| 36 | 1.88 to 1.98 | 1.10 | 0.14 | 0.992 | Br 69% |
| 37 | 1.94 to 2.01 | 1.12 | 0.12 | 0.992 | Br 73% |
| 38 | 1.96 to 2.04 | 1.11 | 0.10 | 0.991 | Br 74% |
| 39 | 2.00 to 2.08 | 1.10 | 0.11 | 0.991 | Br 75% |
| 40 | 2.02 to 2.10 | 1.16 | 0.12 | 0.991 | Br 76% |
| 41 | 2.05 to 2.13 | 1.13 | 0.10 | 0.991 | Br 76% |
| 42 | 2.07 to 2.16 | 1.16 | 0.12 | 0.990 | Br 75% |
| 43 | 2.11 to 2.18 | 1.18 | 0.11 | 0.990 | Br 76% |
| 44 | 2.14 to 2.21 | 1.17 | 0.09 | 0.990 | Br 76% |
| 45 | 2.17 to 2.24 | 1.15 | 0.10 | 0.990 | Br 76% |
| 46 | 2.20 to 2.26 | 1.13 | 0.10 | 0.989 | Br 77% |
| 47 | 2.24 to 2.29 | 1.12 | 0.10 | 0.989 | Br 78% |
| 48 | 2.27 to 2.30 | 1.10 | 0.12 | 0.989 | Br 80% |
| 49 | 2.28 to 2.34 | 1.14 | 0.10 | 0.989 | Br 80% |
| 50 | 2.30 to 2.36 | 1.14 | 0.08 | 0.989 | Br 79% |
| 51 | 2.33 to 2.39 | 1.16 | 0.08 | 0.988 | Br 80% |
| 52 | 2.35 to 2.40 | 1.16 | 0.08 | 0.988 | Br 78% |
| 53 | 2.38 to 2.43 | 1.16 | 0.08 | 0.988 | Br 80% |
| 54 | 2.39 to 2.45 | 1.17 | 0.10 | 0.988 | Br 79% |
| 55 | 2.42 to 2.47 | 1.14 | 0.10 | 0.987 | Br 78% |
| 56 | 2.44 to 2.49 | 1.16 | 0.11 | 0.987 | Br 78% |
| 57 | 2.47 to 2.52 | 1.20 | 0.09 | 0.987 | Br 78% |
| 58 | 2.49 to 2.53 | 1.23 | 0.09 | 0.987 | Br 78% |
| 59 | 2.51 to 2.56 | 1.22 | 0.09 | 0.986 | Br 79% |
| 60 | 2.53 to 2.59 | 1.22 | 0.09 | 0.986 | Br 79% |
| 61 | 2.56 to 2.62 | 1.27 | 0.09 | 0.986 | Br 79% |
| 62 | 2.58 to 2.64 | 1.28 | 0.09 | 0.986 | Br 80% |
| 63 | 2.60 to 2.67 | 1.28 | 0.08 | 0.985 | Br 80% |
| 64 | 2.62 to 2.69 | 1.26 | 0.09 | 0.985 | Br 80% |
| 65 | 2.65 to 2.71 | 1.24 | 0.09 | 0.985 | Br 81% |
| 66 | 2.66 to 2.73 | 1.26 | 0.08 | 0.985 | Br 81% |
| 67 | 2.68 to 2.75 | 1.26 | 0.09 | 0.984 | Br 81% |
| 68 | 2.71 to 2.77 | 1.21 | 0.10 | 0.984 | Br 82% |
| 69 | 2.73 to 2.79 | 1.23 | 0.09 | 0.984 | Br 82% |
| 70 | 2.74 to 2.82 | 1.20 | 0.17 | 0.984 | Br 81% |
| 71 | 2.77 to 2.84 | 1.19 | 0.16 | 0.983 | Br 82% |
| 72 | 2.81 to 2.87 | 1.18 | 0.09 | 0.983 | Br 81% |
| 73 | 2.83 to 2.89 | 1.19 | 0.11 | 0.983 | Br 83% |
| 74 | 2.86 to 2.90 | 1.22 | 0.09 | 0.982 | Br 83% |
| 75 | 2.88 to 2.93 | 1.20 | 0.10 | 0.982 | Br 84% |
| 76 | 2.89 to 2.95 | 1.25 | 0.09 | 0.982 | Br 84% |
| 77 | 2.92 to 2.99 | 1.25 | 0.09 | 0.982 | Br 82% |
| 78 | 2.94 to 3.01 | 1.24 | 0.10 | 0.981 | Br 83% |
| 79 | 2.96 to 3.03 | 1.21 | 0.10 | 0.981 | Br 83% |
| 80 | 2.98 to 3.06 | 1.18 | 0.11 | 0.981 | Br 83% |
| 81 | 3.00 to 3.09 | 1.17 | 0.12 | 0.981 | Br 83% |
| 82 | 3.02 to 3.11 | 1.18 | 0.13 | 0.980 | Br 83% |
| 83 | 3.04 to 3.13 | 1.21 | 0.10 | 0.980 | Br 83% |
| 84 | 3.06 to 3.15 | 1.17 | 0.10 | 0.980 | Br 83% |
| 85 | 3.07 to 3.16 | 1.15 | 0.07 | 0.980 | Br 83% |
| 86 | 3.11 to 3.18 | 1.16 | 0.09 | 0.979 | Br 83% |
| 87 | 3.13 to 3.21 | 1.14 | 0.09 | 0.979 | Br 82% |
| 88 | 3.16 to 3.23 | 1.13 | 0.08 | 0.979 | Br 83% |
| 89 | 3.19 to 3.25 | 1.16 | 0.09 | 0.978 | Br 80% |
| 90 | 3.21 to 3.27 | 1.17 | 0.09 | 0.978 | Br 78% |
| 91 | 3.23 to 3.30 | 1.16 | 0.09 | 0.978 | Br 79% |
| 92 | 3.26 to 3.33 | 1.21 | 0.10 | 0.977 | Br 80% |
| 93 | 3.29 to 3.36 | 1.18 | 0.11 | 0.977 | Br 78% |
| 94 | 3.32 to 3.37 | 1.20 | 0.10 | 0.976 | Br 78% |
| 95 | 3.34 to 3.40 | 1.19 | 0.12 | 0.976 | Br 78% |
| 96 | 3.36 to 3.43 | 1.16 | 0.12 | 0.976 | Br 78% |
| 97 | 3.39 to 3.45 | 1.15 | 0.12 | 0.975 | Br 78% |
| 98 | 3.42 to 3.48 | 1.17 | 0.11 | 0.975 | Br 77% |
| 99 | 3.44 to 3.52 | 1.18 | 0.09 | 0.975 | Br 78% |
| 100 | 3.46 to 3.54 | 1.21 | 0.10 | 0.974 | Br 78% |
| 101 | 3.48 to 3.58 | 1.19 | 0.13 | 0.974 | Br 77% |
| 102 | 3.53 to 3.60 | 1.19 | 0.11 | 0.973 | Br 76% |
| 103 | 3.55 to 3.64 | 1.17 | 0.11 | 0.973 | Br 78% |
| 104 | 3.58 to 3.67 | 1.10 | 0.12 | 0.973 | Br 80% |
| 105 | 3.62 to 3.71 | 1.15 | 0.12 | 0.972 | Br 79% |
| 106 | 3.64 to 3.72 | 1.09 | 0.12 | 0.972 | Br 79% |
| 107 | 3.67 to 3.75 | 1.14 | 0.10 | 0.971 | Br 78% |
| 108 | 3.70 to 3.77 | 1.12 | 0.10 | 0.971 | Br 79% |
| 109 | 3.72 to 3.79 | 1.11 | 0.07 | 0.971 | Br 79% |
| 110 | 3.74 to 3.81 | 1.11 | 0.10 | 0.970 | Br 79% |
| 111 | 3.78 to 3.83 | 1.08 | 0.06 | 0.970 | Br 81% |
| 112 | 3.80 to 3.85 | 1.06 | 0.08 | 0.969 | Br 80% |
| 113 | 3.83 to 3.88 | 1.05 | 0.11 | 0.969 | Br 81% |
| 114 | 3.85 to 3.90 | 1.11 | 0.09 | 0.969 | Br 80% |
| 115 | 3.87 to 3.95 | 1.10 | 0.08 | 0.968 | Br 81% |
| 116 | 3.89 to 3.96 | 1.05 | 0.08 | 0.968 | Br 82% |
| 117 | 3.92 to 3.99 | 1.06 | 0.07 | 0.967 | Br 81% |
| 118 | 3.96 to 4.03 | 1.04 | 0.06 | 0.967 | Br 82% |
| 119 | 3.99 to 4.06 | 1.05 | 0.08 | 0.966 | Br 82% |
| 120 | 4.02 to 4.09 | 1.08 | 0.08 | 0.966 | Br 82% |
| 121 | 4.03 to 4.10 | 1.08 | 0.06 | 0.965 | Br 81% |
| 122 | 4.08 to 4.14 | 1.02 | 0.09 | 0.965 | Br 82% |
| 123 | 4.10 to 4.19 | 0.99 | 0.09 | 0.964 | Br 81% |
| 124 | 4.13 to 4.22 | 0.97 | 0.10 | 0.964 | Br 81% |
| 125 | 4.15 to 4.24 | 0.90 | 0.08 | 0.963 | Br 84% |
| 126 | 4.20 to 4.27 | 0.94 | 0.09 | 0.962 | Br 83% |
| 127 | 4.22 to 4.30 | 1.00 | 0.08 | 0.962 | Br 80% |
| 128 | 4.26 to 4.33 | 1.02 | 0.11 | 0.962 | Br 81% |
| 129 | 4.28 to 4.35 | 1.03 | 0.08 | 0.961 | Br 80% |
| 130 | 4.31 to 4.40 | 1.05 | 0.09 | 0.961 | Br 77% |
| 131 | 4.36 to 4.43 | 1.02 | 0.13 | 0.960 | Br 82% |
| 132 | 4.40 to 4.45 | 0.95 | 0.10 | 0.959 | Br 85% |
| 133 | 4.43 to 4.48 | 0.99 | 0.10 | 0.959 | Br 84% |
| 134 | 4.45 to 4.57 | 1.03 | 0.09 | 0.958 | Br 77% |
| 135 | 4.50 to 4.64 | 1.11 | 0.05 | 0.957 | Br 74% |
| 136 | 4.55 to 4.69 | 1.05 | 0.04 | 0.956 | Br 82% |
| 137 | 4.71 to 4.77 | 1.20 | 0.02 | 0.954 | Br 86% |
| 138 | 4.73 to 4.80 | 1.21 | 0.03 | 0.953 | Br 86% |
| 139 | 5.05 to 5.24 | 1.86 | 0.08 | 0.945 | Mg 74% |
| 140 | 5.38 to 5.71 | 1.61 | 0.11 | 0.938 | Mg 77% |
| 141 | 5.89 to 6.12 | 1.26 | 0.06 | 0.926 | Mg 78% |
| 142 | 6.01 to 6.23 | 1.23 | 0.04 | 0.925 | Mg 79% |
| 143 | 6.11 to 6.47 | 1.22 | 0.03 | 0.919 | Mg 83% |
| 144 | 6.43 to 6.61 | 1.26 | 0.01 | 0.914 | Mg 85% |
| 145 | 6.59 to 6.68 | 1.03 | 0.04 | 0.911 | Mg 79% |
| 146 | 6.61 to 6.78 | 1.07 | 0.10 | 0.909 | Mg 87% |
| 147 | 6.84 to 6.96 | 0.75 | 0.06 | 0.905 | Mg 84% |
| 148 | 6.99 to 7.20 | 0.86 | 0.07 | 0.899 | Mg 85% |
| 149 | 7.05 to 7.27 | 0.88 | 0.11 | 0.897 | Mg 85% |
| 150 | 7.20 to 7.39 | 0.90 | 0.18 | 0.894 | Mg 86% |
| 151 | 7.25 to 7.48 | 0.81 | 0.08 | 0.892 | Mg 86% |
| 152 | 7.43 to 7.59 | 0.73 | 0.09 | 0.887 | Mg 86% |
| 153 | 7.59 to 7.76 | 0.71 | 0.13 | 0.884 | Mg 86% |
| 154 | 7.68 to 7.97 | 0.74 | 0.09 | 0.880 | Mg 87% |
| 155 | 7.91 to 8.11 | 0.68 | 0.09 | 0.873 | Mg 89% |
| 156 | 7.97 to 8.27 | 0.70 | 0.06 | 0.870 | Mg 89% |
| 157 | 8.13 to 8.39 | 0.63 | 0.06 | 0.867 | Mg 89% |
| 158 | 8.28 to 8.47 | 0.80 | 0.20 | 0.863 | Mg 89% |
| 159 | 8.38 to 8.70 | 0.96 | 0.16 | 0.859 | Mg 88% |
| 160 | 8.58 to 8.86 | 0.78 | 0.15 | 0.853 | Mg 90% |
| 161 | 8.77 to 8.98 | 0.65 | 0.12 | 0.846 | Mg 90% |
| 162 | 8.95 to 9.38 | 0.67 | 0.14 | 0.840 | Mg 90% |

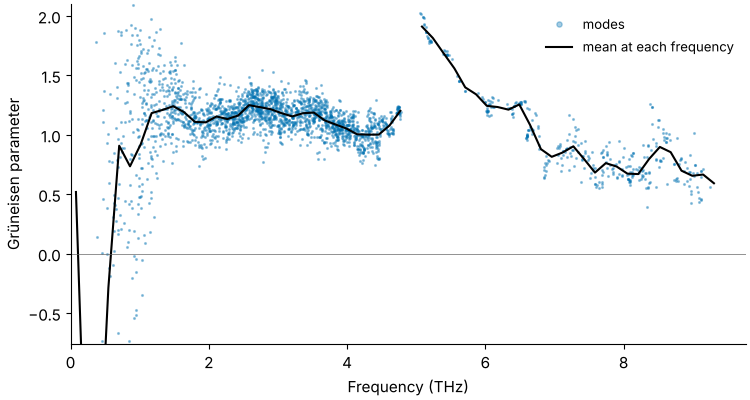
The volume Grüneisen parameters of 2,500 modes of S2 picked at random from the mesh, of which 26 lie outside the plot. A positive one softens as the crystal swells. Modes with a negative one hold 1.6% of the heat capacity at 300 K.

#### Expansion to first order

Warming at a fixed cell builds up a thermal pressure, positive in compression, whose slope with temperature is Σ c·γᵢ/V over the modes, where c is a mode's heat capacity. Letting the cell yield turns that into α = S·Σ c·γ/V. At 300 K, Cv = 2.9053 k per atom and V = 32.079 Å³ per atom, so Cv/V = 1.2504 MPa/K.

| Direction | γ, weighted by heat capacity | Thermal pressure's slope (MPa/K) | α (10⁻⁶/K) |
| --- | --- | --- | --- |
| xx | 0.965 | 1.207 | 11.20 |
| yy | 1.062 | 1.328 | 27.89 |
| zz | 1.188 | 1.485 | 24.12 |
| yz | −0.095 | −0.118 | 6.77 |
| xz | −0.023 | −0.028 | 1.05 |
| xy | −0.022 | −0.028 | 0.01 |

The first three add up to a volume coefficient of 63.2×10⁻⁶/K, and the shears are engineering strains. The tensor's principal values are 11.2, 22.1, 29.9×10⁻⁶/K. Zero-point motion alone swells the static cell by 0.52% in volume. The heat capacity at constant pressure adds T·V·α·C·α, which is 0.0596 k per atom at 300 K.

| T (K) | γ = αBV/Cv | α along a (10⁻⁶/K) | along b | along c | α volume | Volume over the static one (%) | Cp (J/(K mol of atoms)) |
| --- | --- | --- | --- | --- | --- | --- | --- |
| 30 | 0.982 | −5.70 | 10.74 | 11.49 | 17.04 | 0.532 | 6.819 |
| 40 | 1.022 | −3.81 | 15.22 | 14.04 | 26.00 | 0.554 | 10.003 |
| 50 | 1.037 | −1.75 | 18.55 | 15.98 | 33.35 | 0.584 | 12.652 |
| 75 | 1.044 | 2.60 | 23.21 | 19.05 | 45.46 | 0.684 | 17.154 |
| 100 | 1.041 | 5.52 | 25.28 | 20.71 | 52.10 | 0.807 | 19.751 |
| 125 | 1.038 | 7.40 | 26.31 | 21.69 | 55.98 | 0.942 | 21.341 |
| 150 | 1.035 | 8.63 | 26.89 | 22.31 | 58.40 | 1.085 | 22.370 |
| 200 | 1.031 | 10.04 | 27.47 | 23.01 | 61.08 | 1.385 | 23.574 |
| 250 | 1.028 | 10.78 | 27.74 | 23.37 | 62.44 | 1.694 | 24.235 |
| 300 | 1.027 | 11.20 | 27.89 | 23.57 | 63.20 | 2.008 | 24.652 |
| 350 | 1.026 | 11.46 | 27.98 | 23.70 | 63.68 | 2.326 | 24.945 |
| 400 | 1.026 | 11.64 | 28.03 | 23.78 | 63.99 | 2.645 | 25.169 |
| 450 | 1.025 | 11.76 | 28.07 | 23.84 | 64.21 | 2.965 | 25.351 |
| 500 | 1.025 | 11.84 | 28.10 | 23.88 | 64.37 | 3.287 | 25.508 |
| 600 | 1.025 | 11.96 | 28.14 | 23.94 | 64.57 | 3.932 | 25.773 |
| 700 | 1.024 | 12.03 | 28.16 | 23.97 | 64.70 | 4.578 | 26.004 |
| 800 | 1.024 | 12.08 | 28.17 | 23.99 | 64.78 | 5.225 | 26.215 |

Under 30 K the mesh is too coarse for the few modes that count. By 900 K the strain from warming has passed 1.7% in the mean or 3% in one direction, and a theory of first order gives no value.

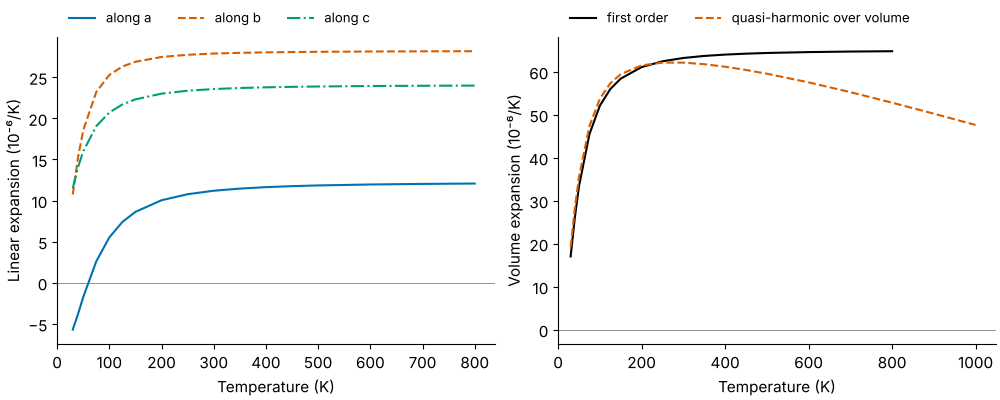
The coefficients of thermal expansion of S2, along the conventional cell's axes to first order (left) and of its volume (right). The first-order curves end before the strain from warming passes 1.7% in the mean or 3% in one direction. The quasi-harmonic curve ends where its least free energy leaves the volumes in the fit, or at 1,000 K.

#### The quasi-harmonic approximation over volume

At each of these volumes the cell's shape and the atoms were relaxed in the static potential, and the phonons were calculated again. Energies are in meV per atom, the static one being measured from the static minimum.

| Change (%) | Volume (Å³/atom) | Static energy | Static pressure (GPa) | Lowest mode (THz) | Mean (THz) | Phonons' free energy at 0 K | 300 K | 600 K | 900 K | In the fit |
| --- | --- | --- | --- | --- | --- | --- | --- | --- | --- | --- |
| −3.5 | 30.957 | 2.74 | 0.817 | 0.12 | 3.545 | 21.99 | −55.44 | −220.43 | −425.55 | yes |
| −2.0 | 31.438 | 0.86 | 0.440 | 0.12 | 3.485 | 21.62 | −56.99 | −223.48 | −430.11 | yes |
| −1.0 | 31.759 | 0.21 | 0.213 | 0.13 | 3.449 | 21.39 | −57.83 | −225.12 | −432.56 | yes |
| 0.0 | 32.079 | 0.00 | 0.000 | 0.13 | 3.415 | 21.18 | −58.63 | −226.69 | −434.90 | yes |
| 1.0 | 32.400 | 0.20 | −0.195 | 0.12 | 3.380 | 20.97 | −59.58 | −228.54 | −437.67 | yes |
| 2.0 | 32.721 | 0.77 | −0.372 | 0.13 | 3.350 | 20.78 | −60.22 | −229.78 | −439.53 | yes |
| 3.5 | 33.202 | 2.25 | −0.604 | 0.13 | 3.305 | 20.50 | −61.46 | −232.24 | −443.20 | yes |
| 5.0 | 33.683 | 4.36 | −0.797 | 0.12 | 3.268 | 20.28 | −62.40 | −234.07 | −445.94 | yes |
| 7.0 | 34.325 | 7.95 | −0.984 | 0.08 | 3.228 | 20.03 | −63.51 | −236.24 | −449.17 | yes |
| 9.5 | 35.127 | 13.27 | −1.136 | 0.08 | 3.191 | 19.80 | −64.55 | −238.29 | −452.23 | yes |

The static energy is fitted by a third-order Birch–Murnaghan curve, which gives the calculated pressures within 0.04 GPa, and the phonons' free energy by a parabola, which misses it at 300 K by at most 0.109 meV per atom. Their sum F is least at the equilibrium volume. There B = V·∂²F/∂V², α = (∂s/∂V)/B with s the entropy, and Cp = Cv + T·V·B·α².

| T (K) | Volume (Å³/atom) | B (GPa) | α volume (10⁻⁶/K) | The same to first order | Cp (J/(K mol of atoms)) |
| --- | --- | --- | --- | --- | --- |
| 0 | 32.2285 | 20.2 | 0.0 | 0.0 | 0.000 |
| 50 | 32.2535 | 20.1 | 35.5 | 33.4 | 12.730 |
| 75 | 32.2869 | 20.0 | 47.4 | 45.5 | 17.224 |
| 100 | 32.3286 | 19.9 | 53.7 | 52.1 | 19.812 |
| 125 | 32.3734 | 19.8 | 57.3 | 56.0 | 21.390 |
| 150 | 32.4203 | 19.7 | 59.4 | 58.4 | 22.409 |
| 200 | 32.5194 | 19.5 | 61.5 | 61.1 | 23.591 |
| 250 | 32.6195 | 19.3 | 62.1 | 62.4 | 24.228 |
| 300 | 32.7216 | 19.1 | 62.1 | 63.2 | 24.619 |
| 350 | 32.8228 | 19.0 | 61.8 | 63.7 | 24.881 |
| 400 | 32.9239 | 18.8 | 61.2 | 64.0 | 25.070 |
| 450 | 33.0240 | 18.7 | 60.4 | 64.2 | 25.213 |
| 500 | 33.1230 | 18.6 | 59.5 | 64.4 | 25.325 |
| 600 | 33.3180 | 18.5 | 57.5 | 64.6 | 25.489 |
| 700 | 33.5067 | 18.4 | 55.3 | 64.7 | 25.598 |
| 800 | 33.6881 | 18.5 | 52.8 | 64.8 | 25.672 |
| 900 | 33.8622 | 18.6 | 50.2 | none | 25.718 |
| 1000 | 34.0280 | 18.7 | 47.6 | none | 25.745 |

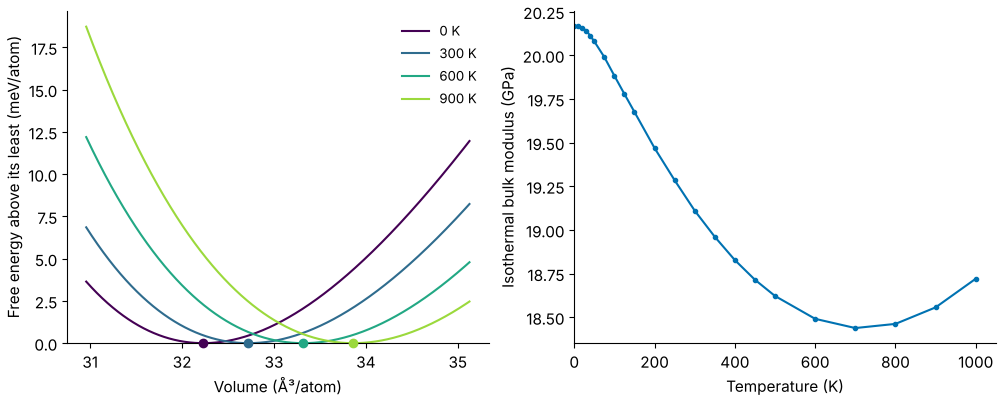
The fitted quasi-harmonic free energy of S2 against volume, each curve measured from its own lowest value, with a dot on each minimum that lies inside the range (left). The bulk modulus is the curvature at the minimum (right).

#### Error bars

The first-order calculation was repeated with a supercell of 648 atoms, a mesh of 8×8×2 and strains of ±1.0%. Its lowest mode is 0.14 THz. At 300 K the two runs give the following.

| Run | α along a (10⁻⁶/K) | along b | along c | α volume | γ = αBV/Cv | Static B (GPa) | Cp (J/(K mol of atoms)) | Entropy (J/(K mol of atoms)) |
| --- | --- | --- | --- | --- | --- | --- | --- | --- |
| Main | 11.20 | 27.89 | 23.57 | 63.20 | 1.03 | 20.32 | 24.65 | 44.61 |
| Repeated | 21.02 | 25.63 | 21.11 | 68.43 | 1.11 | 20.33 | 24.73 | 44.62 |

The fit over volume was repeated without an outer volume.

| Fit | B (GPa) | α volume (10⁻⁶/K) |
| --- | --- | --- |
| All volumes | 19.11 | 62.13 |
| Without the smallest | 19.40 | 61.21 |
| Without the largest | 19.05 | 62.54 |

| Value | Source | Arithmetic | Change |
| --- | --- | --- | --- |
| Volume expansion, first order (10⁻⁶/K) | supercell, mesh and strain | 68.43 − 63.20 | 5.23 |
| Volume expansion, first order (10⁻⁶/K) | the two theories | 62.13 − 63.20 | −1.07 |
| Volume expansion, quasi-harmonic over volume (10⁻⁶/K) | the two theories | 63.20 − 62.13 | 1.07 |
| Volume expansion, quasi-harmonic over volume (10⁻⁶/K) | the fit's range | 61.21 − 62.13 | −0.92 |
| Grüneisen parameter, αBV/Cv | supercell, mesh and strain | 1.11 − 1.03 | 0.08 |
| Grüneisen parameter, αBV/Cv | the two theories | −1.07 × 0.0163, which is BV/Cv in 10⁶ K | −0.02 |
| Cp (J/(K mol of atoms)) | supercell, mesh and strain | 24.73 − 24.65 | 0.08 |
| Cp (J/(K mol of atoms)) | the expansion's bar | 2 × 5.34/63.20 × 0.50, which is Cp − Cv | 0.08 |
| Vibrational entropy (J/(K mol of atoms)) | supercell, mesh and strain | 44.62 − 44.61 | 0.01 |
| Static bulk modulus (GPa) | supercell, mesh and strain | 20.33 − 20.32 | 0.01 |
| Bulk modulus, quasi-harmonic over volume (GPa) | the fit's range | 19.40 − 19.11 | 0.29 |

A value's bar is the root of the sum of the squares of its changes, and at least one in the last place that is printed.

### The polymorph's values

| At 300 K | Value | Error bar | The bar covers |
| --- | --- | --- | --- |
| Volume expansion, first order (10⁻⁶/K) | 63.2 | ±5.3 | supercell, mesh and strain; the two theories |
| Volume expansion, quasi-harmonic over volume (10⁻⁶/K) | 62.1 | ±1.4 | the two theories; the fit's range |
| Grüneisen parameter, αBV/Cv | 1.03 | ±0.08 | supercell, mesh and strain; the two theories |
| Cp (J/(K mol of atoms)) | 24.65 | ±0.11 | supercell, mesh and strain; the expansion's bar |
| Vibrational entropy (J/(K mol of atoms)) | 44.61 | ±0.01 | supercell, mesh and strain |
| Static bulk modulus (GPa) | 20.3 | ±0.1 | supercell, mesh and strain |
| Bulk modulus, quasi-harmonic over volume (GPa) | 19.1 | ±0.3 | the fit's range |
| Cp (J/(g K)) | 0.300 | ±0.001 | supercell, mesh and strain; the expansion's bar |
| Debye temperature of the hot limit, from the mean square frequency (K) | 244 | not calculated | nothing |

The linear expansion of S2 at 300 K, to first order and in 10⁻⁶/K, is:

| Run | Along a | Along b | Along c | Least principal value | Middle | Greatest |
| --- | --- | --- | --- | --- | --- | --- |
| Main | 11.2 | 27.9 | 23.6 | 11.2 | 22.1 | 29.9 |
| Repeated with other settings | 21.0 | 25.6 | 21.1 | 16.7 | 20.7 | 31.0 |

As a test, six supercells were drawn from the harmonic phonons' own distribution of displacements, with zero-point motion. This is the rms force that the harmonic constants miss in them, as a share of the whole, at the first of 100, 300 and 600 K where it passes 40%. The test's supercell is smaller than the phonons', and has harmonic constants of its own. A large share need not shift an element's mean frequency much.

| T (K) | All atoms of S2 | Mg | Br | Ba |
| --- | --- | --- | --- | --- |
| 600 | 45% | 49% | 44% | 46% |

No bar covers anharmonicity beyond the quasi-harmonic level or the functional's error. The two runs' linear values differ by over half of their range, so the anisotropy isn't resolved. In S2 45% of the rms force at 600 K isn't harmonic, so its values at that temperature and above are rough. No separate long-range electric term is added to the phonons, so the splitting of longitudinal from transverse optical modes is missing at Γ and rough near it. Values above room temperature assume that the phase survives.

## Inelastic neutron scattering of polymorph S2

The phonons here are calculated in the learned interatomic potential that was used for the structure search.

A neutron that creates a phonon loses that phonon's energy, so the scattering at each momentum transfer Q maps the spectrum. For one mode of angular frequency ω and eigenvector e, the strength is |Σ b·exp(−Q·U·Q/2)·(Q·e)/√m|²·(n + 1)·ħ/(2ω). Σ runs over the primitive cell's N atoms, b is the natural element's coherent scattering length in pymatgen's table, U the atom's mean square displacement, m its mass and n the mode's occupation. The dynamical matrix is taken at Q with the atoms' positions in its phases, so e already holds the phase factor through which the atoms interfere. S(Q, E) is the sum of the strengths in an energy bin, averaged over the directions of Q, and divided by N and by the bin's width. Modes under 0.1 THz are left out.

### Polymorph S2

The phonons are the learned potential's, from a supercell of 1242 atoms. In each of 40 shells of Q, 0.25 1/Å thick, 100 vectors were drawn at random. The table gives S(Q, E) in thousandths of fm² per meV and atom, averaged over ranges of Q in 1/Å. Empty rows are skipped. Below the optical modes the scattering comes from few of the vectors, and is the least sure. Warming fills the low modes, but its thermal factor also weakens every one-phonon line, so the warm spectrum can lie under the cold one at high energies.

| Energy (meV) | 20 K, Q 0 to 2 | 20 K, Q 2 to 4 | 20 K, Q 4 to 6 | 20 K, Q 6 to 8 | 20 K, Q 8 to 10 | 300 K, Q 2 to 10 |
| --- | --- | --- | --- | --- | --- | --- |
| 0.0 to 1.0 | 1.2 | 17.8 | 58.9 | 66.5 | 194.1 | 336.0 |
| 1.0 to 2.0 | 4.3 | 59.7 | 168.5 | 236.2 | 349.5 | 743.4 |
| 2.0 to 3.0 | 6.3 | 79.8 | 196.6 | 335.6 | 495.0 | 769.5 |
| 3.0 to 4.0 | 7.8 | 80.0 | 218.6 | 366.1 | 521.7 | 666.7 |
| 4.0 to 5.0 | 8.2 | 82.2 | 218.3 | 382.0 | 531.4 | 562.4 |
| 5.0 to 6.1 | 6.4 | 65.9 | 174.1 | 307.0 | 436.8 | 401.4 |
| 6.1 to 7.1 | 6.0 | 57.8 | 155.8 | 263.9 | 390.5 | 324.5 |
| 7.1 to 8.1 | 5.6 | 55.8 | 143.9 | 250.4 | 371.3 | 277.0 |
| 8.1 to 9.1 | 6.4 | 61.9 | 151.3 | 272.0 | 389.4 | 266.5 |
| 9.1 to 10.1 | 7.6 | 69.1 | 175.5 | 305.0 | 449.8 | 283.8 |
| 10.1 to 11.1 | 7.6 | 62.6 | 162.5 | 285.3 | 431.8 | 250.3 |
| 11.1 to 12.1 | 7.2 | 58.2 | 142.1 | 250.3 | 381.9 | 213.7 |
| 12.1 to 13.1 | 7.3 | 56.9 | 142.0 | 255.2 | 375.8 | 200.7 |
| 13.1 to 14.1 | 5.8 | 41.4 | 107.1 | 191.5 | 282.5 | 139.7 |
| 14.1 to 15.1 | 5.1 | 34.1 | 94.9 | 167.2 | 249.3 | 115.7 |
| 15.1 to 16.1 | 5.5 | 36.4 | 94.5 | 177.6 | 255.9 | 114.5 |
| 16.1 to 17.2 | 4.6 | 28.0 | 76.3 | 135.8 | 196.6 | 86.7 |
| 17.2 to 18.2 | 4.8 | 26.3 | 71.0 | 129.4 | 198.1 | 80.1 |
| 18.2 to 19.2 | 2.9 | 16.3 | 42.2 | 79.4 | 117.0 | 47.8 |
| 19.2 to 20.2 | 1.4 | 7.4 | 20.2 | 37.2 | 55.4 | 23.1 |
| 20.2 to 21.2 | 0.3 | 1.2 | 2.5 | 5.0 | 8.0 | 3.0 |
| 21.2 to 22.2 | 0.9 | 4.0 | 10.0 | 21.7 | 27.8 | 11.4 |
| 22.2 to 23.2 | 1.0 | 4.1 | 10.1 | 18.2 | 27.3 | 10.1 |
| 23.2 to 24.2 | 0.1 | 0.7 | 2.2 | 4.9 | 7.0 | 2.4 |
| 24.2 to 25.2 | 1.5 | 6.8 | 17.0 | 33.5 | 50.4 | 17.3 |
| 25.2 to 26.2 | 0.7 | 4.1 | 10.1 | 18.0 | 22.4 | 9.3 |
| 26.2 to 27.2 | 1.6 | 7.3 | 17.4 | 32.5 | 49.0 | 17.6 |
| 27.2 to 28.2 | 1.8 | 8.8 | 22.1 | 41.4 | 60.3 | 21.5 |
| 28.2 to 29.3 | 1.3 | 6.8 | 16.2 | 29.9 | 45.2 | 15.6 |
| 29.3 to 30.3 | 2.1 | 9.7 | 23.9 | 43.4 | 62.1 | 21.2 |
| 30.3 to 31.3 | 1.5 | 8.1 | 18.2 | 33.4 | 48.6 | 16.4 |
| 31.3 to 32.3 | 1.3 | 7.0 | 17.5 | 29.9 | 46.2 | 15.0 |
| 32.3 to 33.3 | 0.9 | 4.1 | 10.3 | 19.9 | 27.1 | 9.2 |
| 33.3 to 34.3 | 1.3 | 7.6 | 19.8 | 33.1 | 52.9 | 17.1 |
| 34.3 to 35.3 | 1.2 | 6.2 | 15.7 | 30.6 | 43.5 | 14.1 |
| 35.3 to 36.3 | 0.8 | 4.2 | 10.6 | 18.6 | 28.0 | 8.9 |
| 36.3 to 37.3 | 0.9 | 4.6 | 12.6 | 20.3 | 31.9 | 10.1 |
| 37.3 to 38.3 | 0.4 | 2.4 | 5.2 | 11.4 | 16.7 | 4.9 |
| 38.3 to 39.3 | 0.1 | 0.2 | 1.0 | 1.0 | 3.0 | 0.6 |

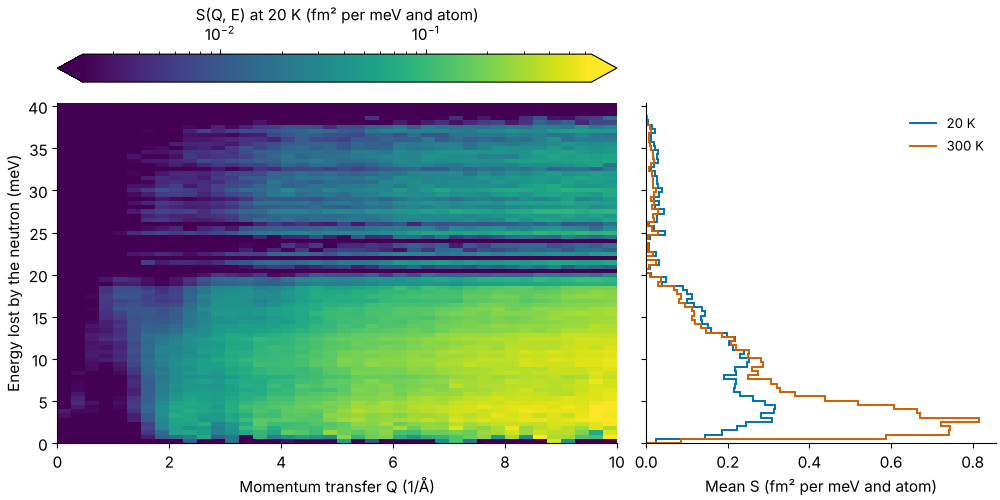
The coherent one-phonon scattering by a powder of S2 at 20 K (left, on a logarithmic scale), and its mean over Q from 2 to 10 1/Å at two temperatures (right). The speckle comes from sampling 100 vectors in each shell of Q.

These are the peaks of the mean spectrum at 20 K. A peak is a bin, 0.50 meV wide, that stands over three combined standard errors above the dip between it and any higher one. The search starts after the first bin that lies wholly above 0.1 THz, and at most the ten highest are listed.

| Energy (meV) | THz | S (fm² per meV and atom) | Standard error of S over ten batches of directions |
| --- | --- | --- | --- |
| 2.8 | 0.67 | 0.3079 | ±0.0063 |
| 4.3 | 1.04 | 0.3153 | ±0.0051 |
| 9.8 | 2.38 | 0.2517 | ±0.0025 |
| 12.4 | 2.99 | 0.2182 | ±0.0038 |
| 15.4 | 3.72 | 0.1452 | ±0.0019 |
| 17.4 | 4.21 | 0.1116 | ±0.0013 |
| 19.4 | 4.70 | 0.0486 | ±0.0011 |
| 25.0 | 6.04 | 0.0451 | ±0.0013 |
| 27.5 | 6.65 | 0.0441 | ±0.0012 |
| 30.0 | 7.26 | 0.0391 | ±0.0010 |

### Limits

As a test, six supercells were drawn from the harmonic phonons' own distribution of displacements, with zero-point motion. This is the rms force that the harmonic constants miss in them, as a share of the whole, at the first of 100, 300 and 600 K where it passes 40%. The test's supercell is smaller than the phonons', and has harmonic constants of its own. A large share need not shift an element's mean frequency much.

| T (K) | All atoms of S2 | Mg | Br | Ba |
| --- | --- | --- | --- | --- |
| 600 | 45% | 49% | 44% | 46% |

The bars cover the sampling alone. Incoherent scattering, absorption, scattering by several phonons and the modes' widths are left out, as is which Q and E an instrument can reach. In S2 45% of the rms force at 600 K isn't harmonic, so its values at that temperature and above are rough. No separate long-range electric term is added to the phonons, so the splitting of longitudinal from transverse optical modes is missing at Γ and rough near it.

## Powder patterns and thermal motion of polymorph S2

DFT here is VASP in r²SCAN+rVV10.

The phonons here are calculated in the learned interatomic potential that was used for the structure search.

A powder pattern is how a laboratory would recognise the phase. The lines' places follow from the cell by Bragg's law, λ = 2d sin θ, and their strengths from the structure factor F = Σ f·exp(−2π² g·U·g)·exp(2πi g·r), summed over the atoms. Here g is the reciprocal vector of length 1/d, r an atom's place, U its tensor of mean square displacements, and f its scattering strength. For X-rays f starts at the atomic number and falls with sin θ/λ, and for neutrons it's a fixed length, which doesn't grow with the atomic number. Both come from standard tables for neutral, natural atoms. The wavelength is set to λ = 1.5406 Å (copper Kα₁) throughout.

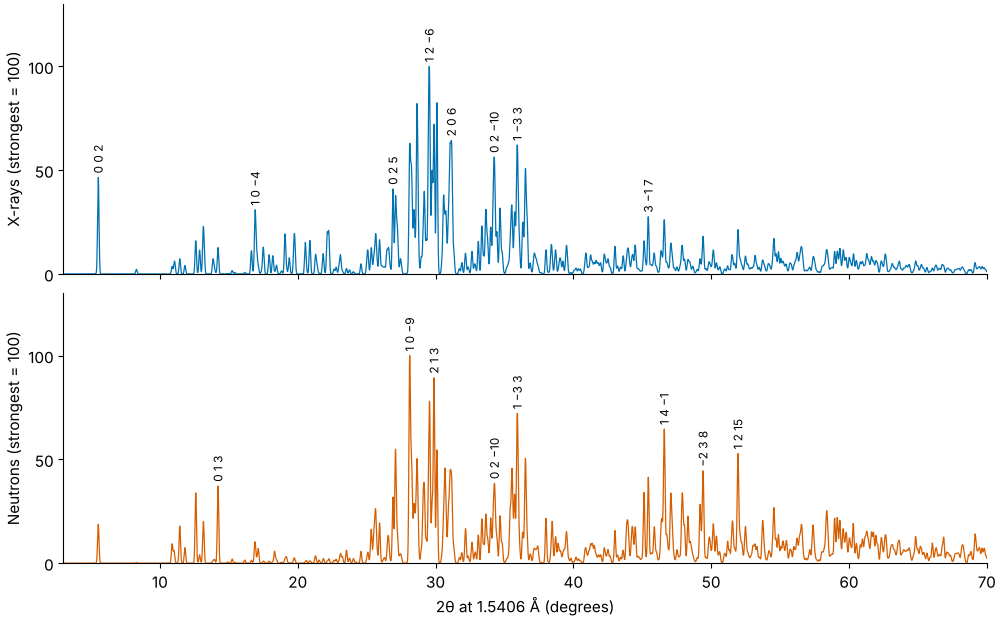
The calculated powder pattern of S2, for X-rays (top) and neutrons (bottom). Lines are given a full width of 0.12°, and some strong peaks are labelled, in the conventional cell of S2, by the reflection that adds the most at their top.

### Polymorph S2

DFT's static cell, in P1, has a = 6.841, b = 8.079 and c = 31.810 Å, with α = 94.6°, β = 90.8° and γ = 90.5°. The thermal strain comes from the learned potential's phonons in twelve strained cells. To first order it is the elastic compliance times Σ E·γ/V, where E is a mode's energy with its zero-point part, γ its Grüneisen tensor and V the volume. At 300 K that gives 0.40%, 0.86% and 0.74% along a, b and c. The cell then has a = 6.869, b = 8.148 and c = 32.044 Å, with α = 94.5°, β = 90.8° and γ = 90.5°, which is 2.0% larger in volume. The fractional coordinates are left as DFT's.

#### Thermal motion

An atom of mass m has U = Σ E·e·e*/(m·ω²), averaged over the mesh's wave vectors and summed over the branches, where E is a mode's energy with its zero-point part and e the atom's part of its eigenvector. These come from the learned potential's harmonic phonons, on a mesh of 12×10×2. A finite mesh misses a little of the longest waves' motion. At 300 K the distinct sites have the following, in Å², with B = 8π²U for the mean.

| Element and Wyckoff letter | x | y | z | Least U | Middle | Greatest | Mean U | B |
| --- | --- | --- | --- | --- | --- | --- | --- | --- |
| Mg a | 0.7678 | 0.7394 | 0.8837 | 0.0181 | 0.0201 | 0.0277 | 0.0220 | 1.73 |
| Mg a | 0.2598 | 0.7875 | 0.2416 | 0.0163 | 0.0207 | 0.0219 | 0.0197 | 1.55 |
| Mg a | 0.7312 | 0.2205 | 0.0776 | 0.0175 | 0.0190 | 0.0251 | 0.0205 | 1.62 |
| Mg a | 0.2427 | 0.3515 | 0.0280 | 0.0155 | 0.0169 | 0.0302 | 0.0209 | 1.65 |
| Mg a | 0.2547 | 0.6113 | 0.9320 | 0.0161 | 0.0176 | 0.0317 | 0.0218 | 1.72 |
| Mg a | 0.7479 | 0.4801 | 0.9807 | 0.0160 | 0.0168 | 0.0304 | 0.0211 | 1.66 |
| Mg a | 0.7699 | 0.3435 | 0.4065 | 0.0184 | 0.0203 | 0.0237 | 0.0208 | 1.64 |
| Mg a | 0.2421 | 0.1891 | 0.4541 | 0.0180 | 0.0201 | 0.0264 | 0.0215 | 1.70 |
| Br a | 0.3939 | 0.0885 | 0.0575 | 0.0178 | 0.0205 | 0.0303 | 0.0229 | 1.81 |
| Br a | 0.5931 | 0.0088 | 0.8643 | 0.0175 | 0.0258 | 0.0314 | 0.0249 | 1.96 |
| Br a | 0.9022 | 0.1995 | 0.0017 | 0.0177 | 0.0183 | 0.0212 | 0.0191 | 1.51 |
| Br a | 0.5841 | 0.6211 | 0.2552 | 0.0163 | 0.0193 | 0.0209 | 0.0189 | 1.49 |
| Br a | 0.4125 | 0.3227 | 0.9546 | 0.0161 | 0.0184 | 0.0228 | 0.0191 | 1.51 |
| Br a | 0.1004 | 0.8759 | 0.9046 | 0.0190 | 0.0215 | 0.0401 | 0.0268 | 2.12 |
| Br a | 0.9171 | 0.4379 | 0.9034 | 0.0173 | 0.0184 | 0.0234 | 0.0197 | 1.56 |
| Br a | 0.8994 | 0.9492 | 0.0967 | 0.0165 | 0.0237 | 0.0297 | 0.0233 | 1.84 |
| Br a | 0.9372 | 0.9558 | 0.2286 | 0.0159 | 0.0193 | 0.0216 | 0.0189 | 1.50 |
| Br a | 0.5942 | 0.7603 | 0.9591 | 0.0180 | 0.0187 | 0.0222 | 0.0196 | 1.55 |
| Br a | 0.4367 | 0.0859 | 0.2559 | 0.0182 | 0.0190 | 0.0266 | 0.0213 | 1.68 |
| Br a | 0.3333 | 0.7766 | 0.1596 | 0.0185 | 0.0196 | 0.0304 | 0.0228 | 1.80 |
| Br a | 0.0850 | 0.4861 | 0.2268 | 0.0173 | 0.0187 | 0.0262 | 0.0207 | 1.63 |
| Br a | 0.0843 | 0.6386 | 0.0055 | 0.0166 | 0.0183 | 0.0226 | 0.0192 | 1.51 |
| Br a | 0.6479 | 0.2866 | 0.1583 | 0.0161 | 0.0213 | 0.0405 | 0.0260 | 2.05 |
| Br a | 0.4305 | 0.5431 | 0.8590 | 0.0152 | 0.0211 | 0.0252 | 0.0205 | 1.62 |
| Br a | 0.0630 | 0.4233 | 0.1001 | 0.0146 | 0.0180 | 0.0222 | 0.0183 | 1.44 |
| Br a | 0.5788 | 0.5211 | 0.0576 | 0.0173 | 0.0176 | 0.0225 | 0.0191 | 1.51 |
| Br a | 0.8341 | 0.7536 | 0.5630 | 0.0284 | 0.0306 | 0.0825 | 0.0472 | 3.72 |
| Br a | 0.1833 | 0.7943 | 0.3233 | 0.0190 | 0.0196 | 0.0313 | 0.0233 | 1.84 |
| Br a | 0.4262 | 0.9290 | 0.4788 | 0.0178 | 0.0266 | 0.0359 | 0.0268 | 2.11 |
| Br a | 0.1629 | 0.1917 | 0.7871 | 0.0255 | 0.0291 | 0.0449 | 0.0331 | 2.62 |
| Br a | 0.9201 | 0.0500 | 0.4235 | 0.0175 | 0.0225 | 0.0328 | 0.0243 | 1.92 |
| Br a | 0.6064 | 0.6184 | 0.3866 | 0.0168 | 0.0239 | 0.0299 | 0.0235 | 1.86 |
| Br a | 0.4398 | 0.1529 | 0.3833 | 0.0153 | 0.0189 | 0.0203 | 0.0182 | 1.43 |
| Br a | 0.3932 | 0.4364 | 0.6096 | 0.0194 | 0.0216 | 0.0426 | 0.0279 | 2.20 |
| Br a | 0.4885 | 0.4924 | 0.7342 | 0.0212 | 0.0236 | 0.0394 | 0.0281 | 2.22 |
| Br a | 0.1033 | 0.4847 | 0.4306 | 0.0173 | 0.0225 | 0.0343 | 0.0247 | 1.95 |
| Br a | 0.8716 | 0.6694 | 0.8046 | 0.0172 | 0.0261 | 0.0419 | 0.0284 | 2.24 |
| Br a | 0.8492 | 0.2835 | 0.6488 | 0.0230 | 0.0350 | 0.0637 | 0.0405 | 3.20 |
| Br a | 0.6175 | 0.9939 | 0.7321 | 0.0215 | 0.0235 | 0.0273 | 0.0241 | 1.90 |
| Br a | 0.5781 | 0.3860 | 0.4819 | 0.0172 | 0.0214 | 0.0237 | 0.0208 | 1.64 |
| Br a | 0.1158 | 0.7965 | 0.6979 | 0.0222 | 0.0251 | 0.0460 | 0.0311 | 2.46 |
| Br a | 0.8660 | 0.2915 | 0.3257 | 0.0173 | 0.0228 | 0.0438 | 0.0280 | 2.21 |
| Br a | 0.3808 | 0.9234 | 0.6073 | 0.0202 | 0.0223 | 0.0376 | 0.0267 | 2.11 |
| Br a | 0.0984 | 0.2476 | 0.5286 | 0.0186 | 0.0248 | 0.0491 | 0.0309 | 2.44 |
| Ba a | 0.3045 | 0.8124 | 0.7937 | 0.0184 | 0.0218 | 0.0349 | 0.0250 | 1.98 |
| Ba a | 0.7864 | 0.6692 | 0.1593 | 0.0175 | 0.0197 | 0.0218 | 0.0197 | 1.55 |
| Ba a | 0.2020 | 0.1573 | 0.1629 | 0.0146 | 0.0207 | 0.0267 | 0.0207 | 1.63 |
| Ba a | 0.3153 | 0.4137 | 0.3180 | 0.0148 | 0.0210 | 0.0339 | 0.0232 | 1.83 |
| Ba a | 0.7170 | 0.2885 | 0.8050 | 0.0173 | 0.0219 | 0.0357 | 0.0250 | 1.97 |
| Ba a | 0.7315 | 0.9065 | 0.3262 | 0.0173 | 0.0200 | 0.0226 | 0.0199 | 1.57 |
| Ba a | 0.2622 | 0.1817 | 0.6845 | 0.0186 | 0.0220 | 0.0332 | 0.0246 | 1.94 |
| Ba a | 0.2541 | 0.6378 | 0.5298 | 0.0174 | 0.0209 | 0.0420 | 0.0268 | 2.11 |
| Ba a | 0.6955 | 0.6869 | 0.6597 | 0.0179 | 0.0228 | 0.0360 | 0.0256 | 2.02 |
| Ba a | 0.6672 | 0.1415 | 0.5555 | 0.0171 | 0.0245 | 0.0369 | 0.0262 | 2.07 |

| T (K) | Mean U of Mg | Mean U of Br | Mean U of Ba |
| --- | --- | --- | --- |
| 0 | 0.0040 | 0.0028 | 0.0021 |
| 100 | 0.0083 | 0.0087 | 0.0081 |
| 200 | 0.0144 | 0.0166 | 0.0159 |
| 300 | 0.0210 | 0.0247 | 0.0237 |
| 400 | 0.0277 | 0.0328 | 0.0315 |
| 600 | 0.0412 | 0.0491 | 0.0472 |
| 900 | 0.0616 | 0.0736 | 0.0707 |

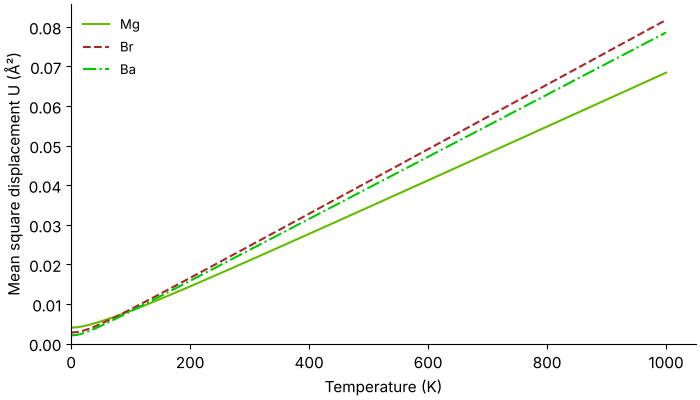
The harmonic mean square displacement along one direction in S2, averaged over directions and over each element's atoms. What remains at 0 K is zero-point motion.

#### The strongest X-ray line, worked through

For 0 2 6, d = 3.1123 Å, so 2θ = 28.66° and sin θ/λ = 0.1607 per Å. Each element's sum is over its atoms in the calculated cell of 54, and holds their phases and thermal factors.

| Element | f (electrons) | Sum, real part | Imaginary part |
| --- | --- | --- | --- |
| Mg | 9.31 | 4.897 | −2.382 |
| Br | 29.58 | −15.959 | 3.612 |
| Ba | 47.15 | −5.029 | 1.736 |

Adding f times each sum gives |F| = 684.1 electrons. The line's strength is |F|² times the number of equivalent reflections, 2, times the Lorentz and polarisation factor (1 + cos²2θ)/(sin²θ·cos θ) = 29.8. Neutrons have the same form without the factor 1 + cos²2θ.

#### Lines

From 2θ = 3.1° to 70°, 819 distinct reflections reach 1% of the strongest for X-rays or for neutrons. These are the 150 strongest. Reflections that overlap are listed apart.

| h k l | d (Å) | 2θ (°) | Equivalents | X-ray F (electrons) | X-ray strength (strongest = 100) | Neutron F (fm) | Neutron strength (strongest = 100) |
| --- | --- | --- | --- | --- | --- | --- | --- |
| 0 0 2 | 15.9706 | 5.53 | 2 | 100.7 | 62.3 | 14.3 | 21.1 |
| 0 1 0 | 8.1224 | 10.88 | 2 | 55.7 | 4.9 | 19.7 | 10.3 |
| 0 1 1 | 7.7272 | 11.44 | 2 | 83.1 | 9.8 | 28.9 | 20.2 |
| 0 1 2 | 7.0189 | 12.60 | 2 | 135.5 | 21.4 | 43.7 | 38.2 |
| 1 0 0 | 6.8676 | 12.88 | 2 | 117.5 | 15.4 | 15.3 | 4.5 |
| 1 0 −1 | 6.7335 | 13.14 | 2 | 136.5 | 20.0 | 22.4 | 9.2 |
| 0 1 −3 | 6.7193 | 13.17 | 2 | 85.8 | 7.9 | 27.5 | 13.9 |
| 0 0 5 | 6.3882 | 13.85 | 2 | 98.5 | 9.4 | 8.5 | 1.2 |
| 0 1 3 | 6.2246 | 14.22 | 2 | 136.6 | 17.1 | 51.6 | 42.0 |
| 0 0 6 | 5.3235 | 16.64 | 2 | 150.3 | 15.0 | 11.8 | 1.6 |
| 1 0 −4 | 5.2431 | 16.90 | 2 | 185.4 | 22.1 | 31.0 | 10.8 |
| 1 −1 1 | 5.2338 | 16.93 | 2 | 173.3 | 19.2 | 5.6 | 0.3 |
| 1 1 −1 | 5.2020 | 17.03 | 2 | 136.0 | 11.7 | 12.6 | 1.8 |
| 1 −1 2 | 5.0660 | 17.49 | 2 | 150.0 | 13.5 | 6.6 | 0.5 |
| −1 1 2 | 4.9449 | 17.92 | 2 | 147.7 | 12.4 | 10.5 | 1.1 |
| 1 1 2 | 4.8733 | 18.19 | 2 | 145.7 | 11.7 | 8.8 | 0.8 |
| −1 1 3 | 4.6484 | 19.08 | 2 | 215.5 | 23.3 | 14.3 | 1.8 |
| 1 1 3 | 4.5766 | 19.38 | 2 | 142.5 | 9.9 | 0.6 | 0.0 |
| 1 1 −4 | 4.4972 | 19.73 | 2 | 179.4 | 15.1 | 15.6 | 2.0 |
| 1 −1 4 | 4.4829 | 19.79 | 2 | 189.0 | 16.6 | 13.3 | 1.5 |
| −1 1 4 | 4.3184 | 20.55 | 2 | 216.3 | 20.1 | 8.2 | 0.5 |
| 1 1 4 | 4.2508 | 20.88 | 2 | 227.9 | 21.6 | 12.9 | 1.2 |
| 1 1 −5 | 4.1693 | 21.29 | 2 | 173.0 | 11.9 | 22.1 | 3.5 |
| 0 2 −2 | 4.0125 | 22.14 | 2 | 258.3 | 24.6 | 12.2 | 1.0 |
| 0 0 8 | 3.9926 | 22.25 | 2 | 232.0 | 19.6 | 9.3 | 0.6 |
| 1 1 −6 | 3.8469 | 23.10 | 2 | 182.3 | 11.2 | 28.7 | 5.0 |
| 1 1 −7 | 3.5449 | 25.10 | 2 | 179.5 | 9.1 | 28.3 | 4.2 |
| 1 −2 1 | 3.5133 | 25.33 | 2 | 167.7 | 7.8 | 47.3 | 11.4 |
| 1 2 −1 | 3.4886 | 25.51 | 2 | 181.4 | 9.0 | 53.1 | 14.2 |
| 1 0 −8 | 3.4728 | 25.63 | 2 | 153.0 | 6.3 | 45.6 | 10.4 |
| −1 2 1 | 3.4668 | 25.68 | 2 | 251.7 | 17.1 | 53.5 | 14.2 |
| 1 2 1 | 3.4328 | 25.93 | 2 | 164.0 | 7.1 | 52.3 | 13.3 |
| 2 0 −2 | 3.3668 | 26.45 | 2 | 195.8 | 9.7 | 7.1 | 0.2 |
| 2 0 2 | 3.3475 | 26.61 | 2 | 185.9 | 8.6 | 20.2 | 1.9 |
| 0 2 5 | 3.3107 | 26.91 | 2 | 473.8 | 54.8 | 88.7 | 35.8 |
| 1 −2 4 | 3.2890 | 27.09 | 2 | 418.2 | 42.1 | 113.5 | 57.9 |
| 1 2 −4 | 3.2822 | 27.15 | 2 | 199.7 | 9.6 | 30.5 | 4.1 |
| −1 2 3 | 3.2750 | 27.21 | 2 | 234.6 | 13.1 | 44.5 | 8.8 |
| 1 1 −8 | 3.2696 | 27.25 | 2 | 260.2 | 16.1 | 40.7 | 7.3 |
| 1 0 −9 | 3.1710 | 28.12 | 2 | 498.4 | 55.3 | 145.9 | 89.0 |
| 2 0 −4 | 3.1706 | 28.12 | 2 | 233.0 | 12.1 | 43.5 | 7.9 |
| 2 −1 1 | 3.1640 | 28.18 | 2 | 232.0 | 11.9 | 58.3 | 14.2 |
| 0 2 −7 | 3.1604 | 28.21 | 2 | 252.4 | 14.1 | 42.5 | 7.5 |
| 1 2 −5 | 3.1575 | 28.24 | 2 | 280.5 | 17.3 | 48.1 | 9.6 |
| −2 1 1 | 3.1528 | 28.28 | 2 | 366.6 | 29.5 | 78.9 | 25.8 |
| 1 0 9 | 3.1351 | 28.45 | 2 | 387.2 | 32.6 | 77.7 | 24.7 |
| 2 1 1 | 3.1233 | 28.56 | 2 | 174.0 | 6.5 | 65.3 | 17.3 |
| 0 2 6 | 3.1123 | 28.66 | 2 | 684.1 | 100.0 | 109.6 | 48.4 |
| −2 1 2 | 3.1024 | 28.75 | 2 | 285.8 | 17.3 | 45.4 | 8.3 |
| 1 1 8 | 3.0811 | 28.96 | 2 | 225.7 | 10.7 | 40.8 | 6.6 |
| 2 1 2 | 3.0669 | 29.09 | 2 | 302.2 | 18.9 | 86.9 | 29.6 |
| 2 1 −3 | 3.0586 | 29.17 | 2 | 257.7 | 13.7 | 42.7 | 7.1 |
| 2 −1 3 | 3.0568 | 29.19 | 2 | 403.4 | 33.4 | 85.7 | 28.6 |
| 2 0 −5 | 3.0423 | 29.33 | 2 | 323.4 | 21.3 | 56.2 | 12.2 |
| −2 1 3 | 3.0268 | 29.49 | 2 | 608.6 | 74.5 | 94.9 | 34.4 |
| 1 2 −6 | 3.0187 | 29.57 | 2 | 657.9 | 86.5 | 113.9 | 49.3 |
| 1 −2 6 | 3.0171 | 29.58 | 2 | 284.4 | 16.1 | 88.8 | 29.9 |
| 1 −1 9 | 3.0007 | 29.75 | 2 | 541.7 | 57.9 | 83.6 | 26.3 |
| 2 1 3 | 2.9869 | 29.89 | 2 | 698.1 | 95.2 | 163.8 | 100.0 |
| 0 2 −8 | 2.9670 | 30.10 | 2 | 698.8 | 94.0 | 117.5 | 50.7 |
| 1 2 5 | 2.9647 | 30.12 | 2 | 305.7 | 18.0 | 56.6 | 11.8 |
| 0 2 7 | 2.9210 | 30.58 | 2 | 499.2 | 46.3 | 76.9 | 21.1 |
| 1 0 −10 | 2.9118 | 30.68 | 2 | 360.9 | 24.1 | 111.9 | 44.4 |
| 0 0 11 | 2.9037 | 30.77 | 2 | 358.5 | 23.6 | 67.6 | 16.1 |
| −1 1 9 | 2.8898 | 30.92 | 2 | 269.5 | 13.2 | 53.7 | 10.1 |
| 2 1 4 | 2.8890 | 30.93 | 2 | 296.8 | 16.0 | 65.8 | 15.1 |
| 1 0 10 | 2.8809 | 31.02 | 2 | 433.8 | 33.9 | 74.4 | 19.2 |
| 2 1 −5 | 2.8766 | 31.06 | 2 | 498.8 | 44.7 | 85.5 | 25.4 |
| 1 2 −7 | 2.8732 | 31.10 | 2 | 236.2 | 10.0 | 48.9 | 8.3 |
| 1 −2 7 | 2.8688 | 31.15 | 2 | 259.7 | 12.1 | 59.5 | 12.2 |
| 2 0 6 | 2.8674 | 31.17 | 2 | 524.0 | 49.0 | 78.0 | 21.0 |
| 2 −1 5 | 2.8631 | 31.21 | 2 | 335.6 | 20.0 | 56.8 | 11.1 |
| 2 1 5 | 2.7789 | 32.19 | 2 | 236.0 | 9.3 | 68.3 | 15.1 |
| 0 2 8 | 2.7408 | 32.65 | 2 | 298.7 | 14.4 | 59.2 | 11.1 |
| −1 2 7 | 2.7036 | 33.11 | 2 | 314.8 | 15.5 | 58.8 | 10.6 |
| −1 1 10 | 2.6836 | 33.36 | 2 | 439.8 | 29.8 | 87.1 | 23.0 |
| 1 2 7 | 2.6727 | 33.50 | 2 | 242.2 | 9.0 | 53.9 | 8.7 |
| 0 0 12 | 2.6618 | 33.64 | 2 | 312.8 | 14.8 | 61.8 | 11.4 |
| 1 0 11 | 2.6612 | 33.65 | 2 | 370.0 | 20.7 | 60.9 | 11.1 |
| 1 1 10 | 2.6528 | 33.76 | 2 | 357.0 | 19.1 | 57.5 | 9.8 |
| 2 −2 0 | 2.6349 | 34.00 | 2 | 437.8 | 28.3 | 89.0 | 23.2 |
| 2 0 −8 | 2.6216 | 34.18 | 2 | 471.6 | 32.5 | 77.4 | 17.4 |
| 2 −2 2 | 2.6169 | 34.24 | 2 | 419.3 | 25.6 | 60.0 | 10.4 |
| 0 2 −10 | 2.6131 | 34.29 | 2 | 491.4 | 35.1 | 84.1 | 20.4 |
| 2 2 0 | 2.6096 | 34.34 | 2 | 257.1 | 9.6 | 61.5 | 10.9 |
| 2 2 −2 | 2.6010 | 34.45 | 2 | 423.5 | 25.8 | 66.3 | 12.5 |
| 2 0 8 | 2.5857 | 34.66 | 2 | 386.6 | 21.2 | 63.7 | 11.4 |
| −2 1 7 | 2.5838 | 34.69 | 2 | 258.1 | 9.4 | 49.4 | 6.9 |
| 0 2 9 | 2.5734 | 34.84 | 2 | 274.8 | 10.6 | 50.5 | 7.1 |
| 1 −3 1 | 2.5331 | 35.41 | 2 | 261.4 | 9.2 | 90.4 | 22.2 |
| 1 −3 0 | 2.5273 | 35.49 | 2 | 311.9 | 13.1 | 57.8 | 9.0 |
| 1 −3 2 | 2.5231 | 35.55 | 2 | 459.7 | 28.4 | 122.3 | 40.3 |
| 1 3 −1 | 2.5182 | 35.62 | 2 | 187.4 | 4.7 | 66.0 | 11.7 |
| 1 3 0 | 2.5104 | 35.74 | 2 | 413.6 | 22.7 | 76.5 | 15.6 |
| 1 3 −2 | 2.5104 | 35.74 | 2 | 321.0 | 13.7 | 86.4 | 19.9 |
| 2 2 3 | 2.4993 | 35.90 | 2 | 471.3 | 29.2 | 99.4 | 26.2 |
| 1 −3 3 | 2.4978 | 35.92 | 2 | 502.7 | 33.1 | 117.0 | 36.2 |
| 1 0 −12 | 2.4936 | 35.99 | 2 | 527.2 | 36.3 | 115.3 | 35.0 |
| −1 3 2 | 2.4701 | 36.34 | 2 | 373.5 | 17.8 | 42.6 | 4.7 |
| −2 1 8 | 2.4630 | 36.45 | 2 | 301.9 | 11.6 | 56.1 | 8.1 |
| 1 −3 4 | 2.4586 | 36.52 | 2 | 592.1 | 44.3 | 121.4 | 37.9 |
| 0 0 13 | 2.4570 | 36.54 | 2 | 378.3 | 18.1 | 79.3 | 16.1 |
| 1 3 2 | 2.4506 | 36.64 | 2 | 478.3 | 28.7 | 68.5 | 12.0 |
| 2 2 5 | 2.3654 | 38.01 | 2 | 351.9 | 14.3 | 99.8 | 23.8 |
| 1 3 −6 | 2.3427 | 38.39 | 2 | 315.1 | 11.2 | 35.0 | 2.9 |
| −1 1 12 | 2.3379 | 38.47 | 2 | 139.8 | 2.2 | 87.4 | 17.9 |
| 1 0 −13 | 2.3237 | 38.72 | 2 | 328.4 | 12.0 | 66.1 | 10.1 |
| 0 0 14 | 2.2815 | 39.46 | 2 | 320.3 | 10.9 | 63.5 | 9.0 |
| 0 2 −13 | 2.1800 | 41.38 | 2 | 264.4 | 6.7 | 66.6 | 9.1 |
| 3 1 −5 | 2.1008 | 43.02 | 2 | 293.7 | 7.6 | 74.0 | 10.5 |
| 0 2 −14 | 2.0600 | 43.92 | 2 | 276.2 | 6.4 | 77.8 | 11.2 |
| 3 1 −6 | 2.0569 | 43.99 | 2 | 289.1 | 7.0 | 70.8 | 9.2 |
| 1 0 −15 | 2.0420 | 44.33 | 2 | 305.4 | 7.7 | 76.6 | 10.7 |
| −3 1 6 | 2.0345 | 44.50 | 2 | 312.6 | 8.0 | 70.2 | 8.9 |
| 3 1 −7 | 2.0076 | 45.13 | 2 | 485.0 | 18.6 | 143.5 | 36.3 |
| 3 −1 7 | 1.9946 | 45.44 | 2 | 581.4 | 26.3 | 146.2 | 37.2 |
| 1 −4 1 | 1.9575 | 46.35 | 2 | 391.5 | 11.4 | 83.0 | 11.6 |
| 1 4 −1 | 1.9479 | 46.59 | 2 | 591.6 | 25.7 | 165.3 | 45.5 |
| −2 3 6 | 1.9467 | 46.62 | 2 | 295.2 | 6.4 | 111.8 | 20.8 |
| 1 4 1 | 1.9292 | 47.07 | 2 | 438.4 | 13.8 | 128.8 | 27.2 |
| 3 1 −9 | 1.8983 | 47.88 | 2 | 342.4 | 8.1 | 111.0 | 19.6 |
| 0 3 −13 | 1.8957 | 47.95 | 2 | 201.1 | 2.8 | 83.8 | 11.1 |
| 3 −2 6 | 1.8912 | 48.07 | 2 | 329.1 | 7.4 | 99.4 | 15.6 |
| 3 −1 9 | 1.8822 | 48.32 | 2 | 324.4 | 7.1 | 121.6 | 23.2 |
| 0 2 −16 | 1.8505 | 49.20 | 2 | 336.4 | 7.3 | 137.2 | 28.6 |
| −2 3 8 | 1.8428 | 49.42 | 2 | 552.4 | 19.6 | 165.7 | 41.4 |
| 2 3 8 | 1.8175 | 50.15 | 2 | 338.5 | 7.1 | 78.8 | 9.1 |
| −1 2 15 | 1.7731 | 51.50 | 2 | 329.6 | 6.4 | 79.6 | 8.9 |
| 2 3 −11 | 1.7705 | 51.58 | 2 | 290.0 | 4.9 | 101.6 | 14.5 |
| 2 −2 14 | 1.7606 | 51.89 | 2 | 287.7 | 4.8 | 82.9 | 9.6 |
| 1 2 15 | 1.7588 | 51.95 | 2 | 557.4 | 17.8 | 177.7 | 43.8 |
| 0 3 −15 | 1.7421 | 52.48 | 2 | 285.5 | 4.6 | 89.8 | 11.0 |
| 0 4 9 | 1.7053 | 53.71 | 2 | 264.4 | 3.7 | 92.4 | 11.2 |
| 2 −1 16 | 1.7038 | 53.76 | 2 | 245.7 | 3.2 | 94.2 | 11.6 |
| 0 0 19 | 1.6811 | 54.54 | 2 | 463.9 | 11.0 | 87.9 | 9.9 |
| −4 1 1 | 1.6805 | 54.56 | 2 | 381.3 | 7.5 | 108.1 | 15.0 |
| 4 1 1 | 1.6715 | 54.88 | 2 | 474.0 | 11.4 | 98.9 | 12.4 |
| 2 2 −16 | 1.6348 | 56.22 | 2 | 420.3 | 8.5 | 88.7 | 9.6 |
| 2 −1 17 | 1.6298 | 56.41 | 2 | 309.6 | 4.6 | 84.4 | 8.7 |
| −4 1 5 | 1.6265 | 56.54 | 2 | 346.8 | 5.7 | 86.6 | 9.1 |
| 2 4 −10 | 1.5788 | 58.41 | 2 | 370.1 | 6.0 | 110.0 | 13.9 |
| −4 2 3 | 1.5655 | 58.95 | 2 | 300.1 | 3.9 | 96.2 | 10.5 |
| −1 5 2 | 1.5653 | 58.96 | 2 | 464.8 | 9.3 | 105.3 | 12.6 |
| 2 −1 18 | 1.5609 | 59.14 | 2 | 337.2 | 4.9 | 108.7 | 13.3 |
| 3 1 14 | 1.5560 | 59.35 | 2 | 510.8 | 11.1 | 115.1 | 14.9 |
| 2 4 −11 | 1.5447 | 59.82 | 2 | 325.7 | 4.4 | 98.3 | 10.7 |
| −4 2 5 | 1.5337 | 60.30 | 2 | 277.7 | 3.2 | 99.1 | 10.8 |
| 2 4 9 | 1.5183 | 60.97 | 2 | 369.5 | 5.4 | 89.5 | 8.6 |
| 2 −5 8 | 1.4134 | 66.05 | 2 | 298.7 | 3.0 | 101.8 | 10.0 |
| 2 0 −21 | 1.3979 | 66.88 | 2 | 299.8 | 2.9 | 109.0 | 11.2 |

### Limits

As a test, six supercells were drawn from the harmonic phonons' own distribution of displacements, with zero-point motion. This is the rms force that the harmonic constants miss in them, as a share of the whole, at the first of 100, 300 and 600 K where it passes 40%. The test's supercell is smaller than the phonons', and has harmonic constants of its own. A large share need not shift an element's mean frequency much.

| T (K) | All atoms of S2 | Mg | Br | Ba |
| --- | --- | --- | --- | --- |
| 600 | 45% | 49% | 44% | 46% |

Texture, absorption, anomalous scattering and diffuse scattering are left out. In S2 45% of the rms force at 600 K isn't harmonic, so its values at that temperature and above are rough. No separate long-range electric term is added to the phonons, so the splitting of longitudinal from transverse optical modes is missing at Γ and rough near it.

## Local structure and the atoms' vibrations of polymorph S2

The phonons here are calculated in the learned interatomic potential that was used for the structure search.

Total scattering and X-ray absorption fine structure see distances between atoms, blurred by vibration. Neighbours tend to move together, so the blur is less than their separate motions would give. For two atoms joined by the unit vector d, the mean square relative displacement is σ² = d·U₁·d + d·U₂·d − 2⟨(d·u₁)(d·u₂)⟩, where U is an atom's own mean square displacement and the last term is summed over all the phonons with their phases.

### Polymorph S2

The phonons are the learned potential's, from a supercell of 1242 atoms and a mesh of 12×10×2 wave vectors. Distances are those of its static structure, with no thermal expansion.

#### Near contacts

Each row is a set of contacts that symmetry makes equal, in the first shell of its two elements. Two elements are listed if their shortest distance is within 1.25 times the larger of their nearest-neighbour distances. A shell ends at the widest gap in their distances that begins within 1.35 times the shortest. σ² is in Å². The last column is the share of the two atoms' separate motion at 300 K that their moving together removes.

| Pair | Length (Å) | In the primitive cell | σ² at 20 K | σ² at 100 K | σ² at 200 K | σ² at 300 K | σ² at 450 K | σ² at 600 K | Correlation |
| --- | --- | --- | --- | --- | --- | --- | --- | --- | --- |
| Mg–Br | 2.567 | 1 | 0.0038 | 0.0042 | 0.0058 | 0.0078 | 0.0112 | 0.0146 | 81% |
| Mg–Br | 2.574 | 1 | 0.0038 | 0.0042 | 0.0058 | 0.0079 | 0.0113 | 0.0147 | 80% |
| Mg–Br | 2.581 | 1 | 0.0037 | 0.0042 | 0.0059 | 0.0080 | 0.0114 | 0.0150 | 79% |
| Mg–Br | 2.584 | 1 | 0.0039 | 0.0044 | 0.0061 | 0.0083 | 0.0119 | 0.0156 | 79% |
| Mg–Br | 2.589 | 1 | 0.0039 | 0.0045 | 0.0064 | 0.0088 | 0.0126 | 0.0165 | 79% |
| Mg–Br | 2.595 | 1 | 0.0040 | 0.0045 | 0.0064 | 0.0087 | 0.0125 | 0.0164 | 79% |
| Mg–Br | 2.595 | 1 | 0.0041 | 0.0046 | 0.0066 | 0.0090 | 0.0130 | 0.0170 | 77% |
| Mg–Br | 2.598 | 1 | 0.0039 | 0.0045 | 0.0065 | 0.0088 | 0.0127 | 0.0166 | 78% |
| Mg–Br | 2.601 | 1 | 0.0040 | 0.0046 | 0.0065 | 0.0090 | 0.0128 | 0.0169 | 77% |
| Mg–Br | 2.610 | 1 | 0.0038 | 0.0044 | 0.0063 | 0.0086 | 0.0124 | 0.0162 | 74% |
| Mg–Br | 2.610 | 1 | 0.0041 | 0.0047 | 0.0067 | 0.0092 | 0.0132 | 0.0173 | 75% |
| Mg–Br | 2.613 | 1 | 0.0039 | 0.0045 | 0.0064 | 0.0088 | 0.0126 | 0.0165 | 75% |
| Mg–Br | 2.615 | 1 | 0.0042 | 0.0048 | 0.0070 | 0.0097 | 0.0140 | 0.0183 | 78% |
| Mg–Br | 2.628 | 1 | 0.0040 | 0.0048 | 0.0070 | 0.0096 | 0.0138 | 0.0182 | 76% |
| Mg–Br | 2.629 | 1 | 0.0042 | 0.0050 | 0.0073 | 0.0101 | 0.0146 | 0.0192 | 77% |
| Mg–Br | 2.631 | 1 | 0.0040 | 0.0048 | 0.0070 | 0.0097 | 0.0140 | 0.0183 | 76% |
| Mg–Br | 2.631 | 1 | 0.0040 | 0.0048 | 0.0071 | 0.0098 | 0.0142 | 0.0186 | 71% |
| Mg–Br | 2.636 | 1 | 0.0041 | 0.0049 | 0.0071 | 0.0099 | 0.0142 | 0.0187 | 71% |
| Mg–Br | 2.637 | 1 | 0.0041 | 0.0049 | 0.0072 | 0.0100 | 0.0144 | 0.0189 | 70% |
| Mg–Br | 2.638 | 1 | 0.0042 | 0.0050 | 0.0074 | 0.0102 | 0.0147 | 0.0193 | 75% |
| Mg–Br | 2.640 | 1 | 0.0042 | 0.0050 | 0.0074 | 0.0102 | 0.0147 | 0.0194 | 74% |
| Mg–Br | 2.640 | 1 | 0.0041 | 0.0050 | 0.0073 | 0.0102 | 0.0147 | 0.0193 | 71% |
| Mg–Br | 2.641 | 1 | 0.0041 | 0.0049 | 0.0072 | 0.0100 | 0.0145 | 0.0190 | 71% |
| Mg–Br | 2.645 | 1 | 0.0042 | 0.0051 | 0.0076 | 0.0105 | 0.0151 | 0.0199 | 74% |
| Mg–Br | 2.655 | 1 | 0.0045 | 0.0054 | 0.0080 | 0.0112 | 0.0162 | 0.0213 | 73% |
| Mg–Br | 2.672 | 1 | 0.0044 | 0.0055 | 0.0083 | 0.0117 | 0.0169 | 0.0223 | 70% |
| Mg–Br | 2.675 | 1 | 0.0045 | 0.0058 | 0.0089 | 0.0125 | 0.0181 | 0.0239 | 71% |
| Mg–Br | 2.677 | 1 | 0.0045 | 0.0056 | 0.0085 | 0.0119 | 0.0172 | 0.0227 | 68% |
| Mg–Br | 2.682 | 1 | 0.0047 | 0.0058 | 0.0089 | 0.0124 | 0.0181 | 0.0238 | 69% |
| Mg–Br | 2.690 | 1 | 0.0047 | 0.0059 | 0.0091 | 0.0129 | 0.0187 | 0.0247 | 69% |
| Mg–Br | 2.693 | 1 | 0.0048 | 0.0060 | 0.0092 | 0.0130 | 0.0189 | 0.0249 | 68% |
| Mg–Br | 2.696 | 1 | 0.0046 | 0.0060 | 0.0093 | 0.0131 | 0.0190 | 0.0251 | 69% |
| Mg–Br | 2.696 | 1 | 0.0050 | 0.0062 | 0.0096 | 0.0135 | 0.0197 | 0.0259 | 69% |
| Mg–Br | 2.698 | 1 | 0.0048 | 0.0061 | 0.0095 | 0.0135 | 0.0196 | 0.0259 | 66% |
| Mg–Br | 2.703 | 1 | 0.0049 | 0.0063 | 0.0098 | 0.0138 | 0.0201 | 0.0266 | 64% |
| Mg–Br | 2.705 | 1 | 0.0051 | 0.0064 | 0.0099 | 0.0140 | 0.0204 | 0.0270 | 67% |
| Mg–Br | 2.707 | 1 | 0.0047 | 0.0062 | 0.0097 | 0.0137 | 0.0199 | 0.0263 | 68% |
| Mg–Br | 2.713 | 1 | 0.0050 | 0.0065 | 0.0101 | 0.0143 | 0.0209 | 0.0276 | 63% |
| Mg–Br | 2.724 | 1 | 0.0050 | 0.0068 | 0.0109 | 0.0156 | 0.0228 | 0.0301 | 66% |
| Mg–Br | 2.739 | 1 | 0.0053 | 0.0073 | 0.0117 | 0.0167 | 0.0245 | 0.0324 | 58% |
| Mg–Br | 2.759 | 1 | 0.0052 | 0.0074 | 0.0121 | 0.0173 | 0.0253 | 0.0334 | 60% |
| Mg–Br | 2.761 | 1 | 0.0052 | 0.0073 | 0.0120 | 0.0171 | 0.0251 | 0.0331 | 59% |
| Mg–Br | 2.772 | 1 | 0.0058 | 0.0081 | 0.0134 | 0.0192 | 0.0282 | 0.0373 | 55% |
| Mg–Br | 2.778 | 1 | 0.0054 | 0.0077 | 0.0127 | 0.0182 | 0.0267 | 0.0354 | 54% |
| Mg–Br | 2.788 | 1 | 0.0059 | 0.0085 | 0.0140 | 0.0202 | 0.0297 | 0.0393 | 54% |
| Mg–Br | 2.829 | 1 | 0.0060 | 0.0094 | 0.0160 | 0.0232 | 0.0342 | 0.0453 | 46% |
| Mg–Br | 2.842 | 1 | 0.0062 | 0.0102 | 0.0177 | 0.0257 | 0.0380 | 0.0503 | 45% |
| Mg–Br | 2.865 | 1 | 0.0068 | 0.0117 | 0.0206 | 0.0301 | 0.0445 | 0.0591 | 34% |
| Ba–Br | 3.152 | 1 | 0.0026 | 0.0039 | 0.0067 | 0.0097 | 0.0143 | 0.0189 | 80% |
| Ba–Br | 3.164 | 1 | 0.0026 | 0.0039 | 0.0066 | 0.0096 | 0.0142 | 0.0188 | 75% |
| Ba–Br | 3.174 | 1 | 0.0025 | 0.0036 | 0.0061 | 0.0089 | 0.0131 | 0.0173 | 73% |
| Ba–Br | 3.174 | 1 | 0.0028 | 0.0042 | 0.0073 | 0.0107 | 0.0158 | 0.0209 | 77% |
| Ba–Br | 3.175 | 1 | 0.0027 | 0.0040 | 0.0068 | 0.0099 | 0.0146 | 0.0194 | 75% |
| Ba–Br | 3.177 | 1 | 0.0027 | 0.0041 | 0.0070 | 0.0102 | 0.0150 | 0.0200 | 77% |
| Ba–Br | 3.178 | 1 | 0.0026 | 0.0037 | 0.0063 | 0.0091 | 0.0134 | 0.0177 | 72% |
| Ba–Br | 3.179 | 1 | 0.0029 | 0.0045 | 0.0078 | 0.0113 | 0.0168 | 0.0223 | 83% |
| Ba–Br | 3.184 | 1 | 0.0027 | 0.0042 | 0.0073 | 0.0106 | 0.0157 | 0.0208 | 79% |
| Ba–Br | 3.188 | 1 | 0.0028 | 0.0044 | 0.0076 | 0.0111 | 0.0164 | 0.0218 | 78% |
| Ba–Br | 3.190 | 1 | 0.0027 | 0.0041 | 0.0071 | 0.0104 | 0.0153 | 0.0203 | 74% |
| Ba–Br | 3.190 | 1 | 0.0030 | 0.0048 | 0.0085 | 0.0124 | 0.0183 | 0.0243 | 81% |
| Ba–Br | 3.191 | 1 | 0.0027 | 0.0041 | 0.0070 | 0.0102 | 0.0151 | 0.0201 | 74% |
| Ba–Br | 3.191 | 1 | 0.0027 | 0.0041 | 0.0071 | 0.0103 | 0.0152 | 0.0202 | 73% |
| Ba–Br | 3.198 | 1 | 0.0028 | 0.0043 | 0.0075 | 0.0110 | 0.0163 | 0.0216 | 75% |
| Ba–Br | 3.203 | 1 | 0.0028 | 0.0042 | 0.0073 | 0.0106 | 0.0157 | 0.0208 | 74% |
| Ba–Br | 3.206 | 1 | 0.0028 | 0.0044 | 0.0077 | 0.0112 | 0.0165 | 0.0219 | 72% |
| Ba–Br | 3.209 | 1 | 0.0029 | 0.0047 | 0.0082 | 0.0120 | 0.0178 | 0.0236 | 74% |
| Ba–Br | 3.212 | 1 | 0.0030 | 0.0047 | 0.0083 | 0.0120 | 0.0179 | 0.0237 | 72% |
| Ba–Br | 3.214 | 1 | 0.0028 | 0.0044 | 0.0076 | 0.0111 | 0.0164 | 0.0218 | 77% |
| Ba–Br | 3.216 | 1 | 0.0029 | 0.0045 | 0.0079 | 0.0115 | 0.0170 | 0.0226 | 69% |
| Ba–Br | 3.216 | 1 | 0.0030 | 0.0048 | 0.0084 | 0.0123 | 0.0182 | 0.0241 | 73% |
| Ba–Br | 3.222 | 1 | 0.0029 | 0.0046 | 0.0081 | 0.0119 | 0.0176 | 0.0234 | 71% |
| Ba–Br | 3.224 | 1 | 0.0031 | 0.0050 | 0.0089 | 0.0130 | 0.0193 | 0.0256 | 76% |
| Ba–Br | 3.225 | 1 | 0.0029 | 0.0044 | 0.0076 | 0.0111 | 0.0164 | 0.0217 | 72% |
| Ba–Br | 3.228 | 1 | 0.0030 | 0.0049 | 0.0086 | 0.0126 | 0.0187 | 0.0248 | 71% |
| Ba–Br | 3.228 | 1 | 0.0028 | 0.0044 | 0.0077 | 0.0113 | 0.0167 | 0.0221 | 71% |
| Ba–Br | 3.230 | 1 | 0.0028 | 0.0042 | 0.0074 | 0.0107 | 0.0159 | 0.0211 | 72% |
| Ba–Br | 3.230 | 1 | 0.0030 | 0.0048 | 0.0084 | 0.0123 | 0.0183 | 0.0243 | 72% |
| Ba–Br | 3.232 | 1 | 0.0031 | 0.0049 | 0.0087 | 0.0127 | 0.0188 | 0.0250 | 76% |
| Ba–Br | 3.242 | 1 | 0.0028 | 0.0046 | 0.0081 | 0.0118 | 0.0175 | 0.0233 | 73% |
| Ba–Br | 3.242 | 1 | 0.0030 | 0.0050 | 0.0088 | 0.0128 | 0.0190 | 0.0253 | 67% |
| Ba–Br | 3.245 | 1 | 0.0028 | 0.0045 | 0.0079 | 0.0115 | 0.0170 | 0.0226 | 68% |
| Ba–Br | 3.247 | 1 | 0.0031 | 0.0052 | 0.0093 | 0.0136 | 0.0201 | 0.0267 | 68% |
| Ba–Br | 3.256 | 1 | 0.0031 | 0.0050 | 0.0089 | 0.0131 | 0.0194 | 0.0257 | 73% |
| Ba–Br | 3.256 | 1 | 0.0031 | 0.0051 | 0.0091 | 0.0133 | 0.0197 | 0.0262 | 74% |
| Ba–Br | 3.257 | 1 | 0.0032 | 0.0052 | 0.0092 | 0.0134 | 0.0199 | 0.0265 | 70% |
| Ba–Br | 3.257 | 1 | 0.0032 | 0.0054 | 0.0096 | 0.0140 | 0.0208 | 0.0277 | 68% |
| Ba–Br | 3.266 | 1 | 0.0031 | 0.0051 | 0.0091 | 0.0133 | 0.0197 | 0.0261 | 69% |
| Ba–Br | 3.267 | 1 | 0.0033 | 0.0054 | 0.0097 | 0.0143 | 0.0212 | 0.0281 | 72% |
| Ba–Br | 3.268 | 1 | 0.0032 | 0.0053 | 0.0095 | 0.0139 | 0.0207 | 0.0274 | 69% |
| Ba–Br | 3.273 | 1 | 0.0031 | 0.0053 | 0.0095 | 0.0139 | 0.0206 | 0.0273 | 67% |
| Ba–Br | 3.275 | 1 | 0.0030 | 0.0049 | 0.0087 | 0.0128 | 0.0189 | 0.0251 | 66% |
| Ba–Br | 3.275 | 1 | 0.0032 | 0.0055 | 0.0099 | 0.0145 | 0.0215 | 0.0286 | 71% |
| Ba–Br | 3.279 | 1 | 0.0033 | 0.0056 | 0.0101 | 0.0148 | 0.0220 | 0.0292 | 70% |
| Ba–Br | 3.284 | 1 | 0.0032 | 0.0055 | 0.0099 | 0.0146 | 0.0216 | 0.0288 | 69% |
| Ba–Br | 3.289 | 1 | 0.0034 | 0.0063 | 0.0115 | 0.0169 | 0.0251 | 0.0334 | 67% |
| Ba–Br | 3.290 | 1 | 0.0032 | 0.0053 | 0.0095 | 0.0139 | 0.0207 | 0.0275 | 63% |
| Ba–Br | 3.294 | 1 | 0.0036 | 0.0067 | 0.0123 | 0.0182 | 0.0270 | 0.0359 | 67% |
| Ba–Br | 3.301 | 1 | 0.0036 | 0.0067 | 0.0123 | 0.0182 | 0.0270 | 0.0360 | 68% |
| Ba–Br | 3.303 | 1 | 0.0032 | 0.0056 | 0.0101 | 0.0148 | 0.0220 | 0.0292 | 67% |
| Ba–Br | 3.305 | 1 | 0.0033 | 0.0058 | 0.0105 | 0.0154 | 0.0229 | 0.0304 | 67% |
| Ba–Br | 3.307 | 1 | 0.0037 | 0.0069 | 0.0127 | 0.0186 | 0.0278 | 0.0369 | 66% |
| Ba–Br | 3.308 | 1 | 0.0036 | 0.0066 | 0.0121 | 0.0178 | 0.0264 | 0.0351 | 66% |
| Ba–Br | 3.311 | 1 | 0.0035 | 0.0063 | 0.0114 | 0.0167 | 0.0249 | 0.0331 | 67% |
| Ba–Br | 3.318 | 1 | 0.0035 | 0.0063 | 0.0115 | 0.0169 | 0.0251 | 0.0333 | 64% |
| Ba–Br | 3.331 | 1 | 0.0036 | 0.0069 | 0.0126 | 0.0185 | 0.0276 | 0.0367 | 69% |
| Ba–Br | 3.340 | 1 | 0.0041 | 0.0083 | 0.0155 | 0.0229 | 0.0341 | 0.0453 | 62% |
| Ba–Br | 3.356 | 1 | 0.0035 | 0.0065 | 0.0119 | 0.0176 | 0.0261 | 0.0347 | 52% |
| Ba–Br | 3.367 | 1 | 0.0040 | 0.0080 | 0.0147 | 0.0218 | 0.0325 | 0.0432 | 64% |
| Ba–Br | 3.368 | 1 | 0.0036 | 0.0068 | 0.0125 | 0.0184 | 0.0273 | 0.0363 | 51% |
| Ba–Br | 3.371 | 1 | 0.0042 | 0.0086 | 0.0160 | 0.0236 | 0.0352 | 0.0469 | 68% |
| Ba–Br | 3.375 | 1 | 0.0039 | 0.0077 | 0.0142 | 0.0210 | 0.0312 | 0.0415 | 59% |
| Ba–Br | 3.385 | 1 | 0.0046 | 0.0101 | 0.0191 | 0.0283 | 0.0422 | 0.0562 | 54% |
| Ba–Br | 3.396 | 1 | 0.0037 | 0.0074 | 0.0137 | 0.0203 | 0.0302 | 0.0402 | 47% |
| Ba–Br | 3.399 | 1 | 0.0038 | 0.0073 | 0.0135 | 0.0200 | 0.0298 | 0.0396 | 49% |
| Ba–Br | 3.411 | 1 | 0.0039 | 0.0076 | 0.0140 | 0.0207 | 0.0309 | 0.0411 | 44% |
| Ba–Br | 3.411 | 1 | 0.0039 | 0.0079 | 0.0148 | 0.0218 | 0.0325 | 0.0432 | 48% |
| Ba–Br | 3.418 | 1 | 0.0043 | 0.0097 | 0.0183 | 0.0271 | 0.0404 | 0.0538 | 48% |
| Ba–Br | 3.458 | 1 | 0.0041 | 0.0089 | 0.0167 | 0.0247 | 0.0368 | 0.0490 | 37% |
| Ba–Br | 3.498 | 1 | 0.0042 | 0.0094 | 0.0176 | 0.0261 | 0.0390 | 0.0518 | 42% |
| Ba–Br | 3.589 | 1 | 0.0057 | 0.0149 | 0.0286 | 0.0426 | 0.0637 | 0.0848 | 19% |
| Ba–Br | 3.592 | 1 | 0.0045 | 0.0104 | 0.0196 | 0.0291 | 0.0434 | 0.0577 | 26% |

Where a shell is narrow, a measurement sees its thermal σ² and the static variance of its lengths added together. By kind, and split at any gap of over 0.2 Å, these are:

| Pair | Contacts in the primitive cell | Mean length (Å) | Static variance (Å²) | Thermal σ² at 20 K (Å²) | At 300 K | Range of lengths (Å) | Range of σ² at 300 K |
| --- | --- | --- | --- | --- | --- | --- | --- |
| Mg–Br | 48 | 2.672 | 0.0052 | 0.0046 | 0.0127 | 2.567 to 2.865 | 0.0078 to 0.0301 |
| Ba–Br | 73 | 3.278 | 0.0086 | 0.0033 | 0.0153 | 3.152 to 3.592 | 0.0089 to 0.0426 |

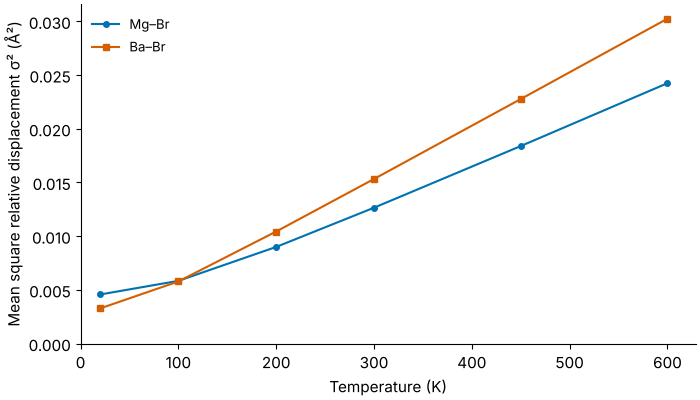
The mean σ² of each kind of near contact in S2. A stiff bond has a small value that rises slowly.

#### Pair distribution

Every pair within 13.5 Å adds a Gaussian of variance σ² at its distance. With ρᵢⱼ(r) the pairs of two elements per Å and per atom, each counted from both of its atoms, ρ the atoms per Å³ and w an element's weight, G(r) = Σ wᵢ·wⱼ·ρᵢⱼ(r)/(⟨w⟩²·r) − 4πr·ρ. Here ρ = 1/32.079. For X-rays w is taken as the atomic number, and for neutrons it is the natural element's scattering length in pymatgen's table. At 300 K, in 1/Å²:

| r (Å) | X-rays | neutrons |
| --- | --- | --- |
| 1.20 | −0.47 | −0.47 |
| 1.30 | −0.51 | −0.51 |
| 1.40 | −0.55 | −0.55 |
| 1.50 | −0.59 | −0.59 |
| 1.60 | −0.63 | −0.63 |
| 1.70 | −0.67 | −0.67 |
| 1.80 | −0.71 | −0.71 |
| 1.90 | −0.74 | −0.74 |
| 2.00 | −0.78 | −0.78 |
| 2.10 | −0.82 | −0.82 |
| 2.20 | −0.86 | −0.86 |
| 2.30 | −0.90 | −0.89 |
| 2.40 | −0.88 | −0.77 |
| 2.50 | −0.65 | −0.05 |
| 2.60 | −0.33 | 0.90 |
| 2.70 | −0.43 | 0.69 |
| 2.80 | −0.77 | −0.18 |
| 2.90 | −0.95 | −0.75 |
| 3.00 | −0.61 | −0.76 |
| 3.10 | 0.84 | −0.03 |
| 3.20 | 2.38 | 0.81 |
| 3.30 | 2.07 | 0.64 |
| 3.40 | 0.85 | 0.06 |
| 3.50 | 0.35 | 0.11 |
| 3.60 | 0.71 | 0.87 |
| 3.70 | 1.21 | 1.65 |
| 3.80 | 1.27 | 1.84 |
| 3.90 | 0.96 | 1.51 |
| 4.00 | 0.50 | 0.94 |
| 4.10 | 0.05 | 0.37 |
| 4.20 | −0.31 | −0.08 |
| 4.30 | −0.57 | −0.37 |
| 4.40 | −0.75 | −0.55 |
| 4.50 | −0.82 | −0.60 |
| 4.60 | −0.78 | −0.56 |
| 4.70 | −0.66 | −0.49 |
| 4.80 | −0.54 | −0.49 |
| 4.90 | −0.46 | −0.60 |
| 5.00 | −0.41 | −0.73 |
| 5.10 | −0.34 | −0.72 |
| 5.20 | −0.27 | −0.58 |
| 5.30 | −0.26 | −0.46 |
| 5.40 | −0.31 | −0.49 |
| 5.50 | −0.35 | −0.57 |
| 5.60 | −0.36 | −0.61 |
| 5.70 | −0.33 | −0.54 |
| 5.80 | −0.22 | −0.31 |
| 5.90 | 0.02 | 0.08 |
| 6.00 | 0.29 | 0.48 |
| 6.10 | 0.47 | 0.72 |
| 6.20 | 0.54 | 0.72 |
| 6.30 | 0.57 | 0.59 |
| 6.40 | 0.64 | 0.51 |
| 6.50 | 0.79 | 0.57 |
| 6.60 | 0.96 | 0.68 |
| 6.70 | 0.96 | 0.66 |
| 6.80 | 0.70 | 0.42 |
| 6.90 | 0.25 | 0.02 |
| 7.00 | −0.20 | −0.34 |
| 7.10 | −0.47 | −0.49 |
| 7.20 | −0.55 | −0.43 |
| 7.30 | −0.51 | −0.25 |
| 7.40 | −0.44 | −0.08 |
| 7.50 | −0.37 | 0.04 |
| 7.60 | −0.30 | 0.11 |
| 7.70 | −0.19 | 0.20 |
| 7.80 | 0.00 | 0.33 |
| 7.90 | 0.23 | 0.46 |
| 8.00 | 0.39 | 0.53 |

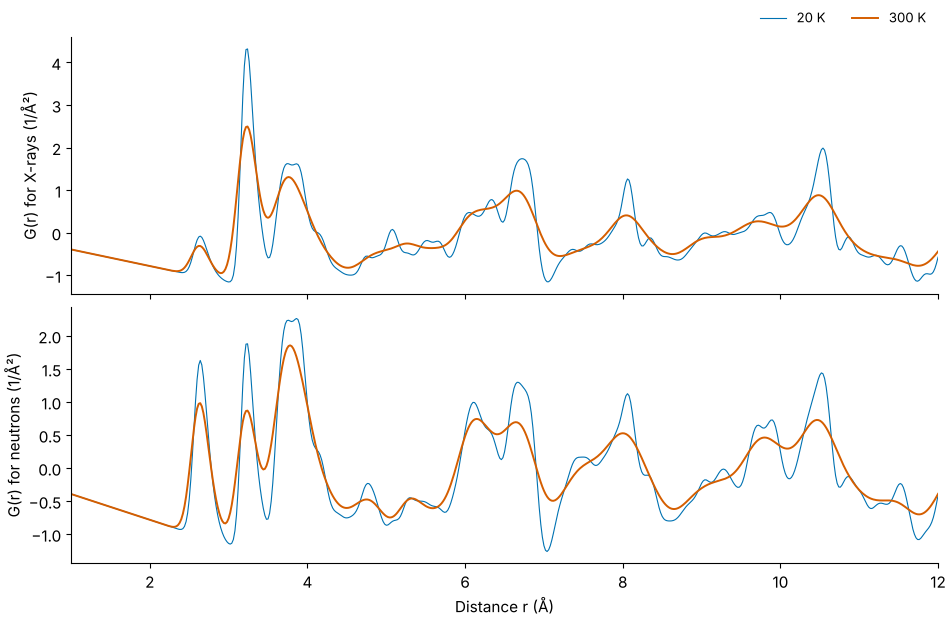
The reduced pair distribution function of S2 at 20 and 300 K, weighted for X-rays and for neutrons. The peaks' widths come from harmonic vibration alone, with no instrument's blur.

#### Kinetic energies and isotopes

An atom's kinetic energy K is half of its share of every mode's energy, and its mean force constant is its mass times its mean square angular frequency. K exceeds the classical 3kT/2 by an amount that, when hot, goes as the force constant over the mass, so among one element's sites the stiffest draws the heavy isotopes most. Modes too soft to count elsewhere are given their classical energy here. For a nominal isotope one unit heavier than the element's mean mass m, whether or not it has one, ln β = (K/kT − 3/2)/(m + 1), to first order in the mass. For the first site below at 300 K that is (42.729/25.852 − 1.5)/(24.30 + 1) = 6.04×10⁻³. Between two phases at equilibrium the difference of their 1000 ln β is the vibrational part of the fractionation, per thousand. In the heaviest elements the nucleus's size matters more.

| Element | Atoms | Nearest neighbour (Å) | K at 20 K (meV) | K at 300 K | K at 600 K | Force constant (N/m) | 1000 ln β at 300 K | At 600 K |
| --- | --- | --- | --- | --- | --- | --- | --- | --- |
| Mg | 1 | 2.567 | 20.824 | 42.729 | 79.567 | 78 | 6.04 | 1.54 |
| Mg | 1 | 2.636 | 21.396 | 42.873 | 79.641 | 81 | 6.26 | 1.59 |
| Mg | 1 | 2.574 | 20.809 | 42.722 | 79.564 | 78 | 6.03 | 1.53 |
| Mg | 1 | 2.598 | 20.428 | 42.650 | 79.529 | 77 | 5.92 | 1.51 |
| Mg | 1 | 2.589 | 20.403 | 42.641 | 79.524 | 76 | 5.90 | 1.50 |
| Mg | 1 | 2.628 | 20.209 | 42.549 | 79.477 | 74 | 5.76 | 1.47 |
| Mg | 1 | 2.601 | 20.391 | 42.534 | 79.466 | 74 | 5.74 | 1.46 |
| Mg | 1 | 2.581 | 20.858 | 42.742 | 79.574 | 78 | 6.06 | 1.54 |
| Br | 1 | 2.574 | 9.358 | 39.726 | 78.034 | 61 | 0.45 | 0.11 |
| Br | 1 | 2.595 | 9.165 | 39.623 | 77.981 | 54 | 0.40 | 0.10 |
| Br | 1 | 2.628 | 10.133 | 39.798 | 78.070 | 65 | 0.49 | 0.12 |
| Br | 1 | 2.641 | 9.948 | 39.715 | 78.027 | 60 | 0.45 | 0.11 |
| Br | 1 | 2.610 | 10.253 | 39.823 | 78.082 | 67 | 0.50 | 0.13 |
| Br | 1 | 2.567 | 9.228 | 39.721 | 78.032 | 61 | 0.45 | 0.11 |
| Br | 1 | 2.713 | 9.544 | 39.643 | 77.991 | 55 | 0.41 | 0.10 |
| Br | 1 | 2.584 | 9.102 | 39.612 | 77.976 | 53 | 0.40 | 0.10 |
| Br | 1 | 2.636 | 9.888 | 39.709 | 78.024 | 59 | 0.45 | 0.11 |
| Br | 1 | 2.631 | 10.168 | 39.806 | 78.074 | 66 | 0.49 | 0.12 |
| Br | 1 | 2.682 | 8.997 | 39.541 | 77.939 | 49 | 0.36 | 0.09 |
| Br | 1 | 2.645 | 9.374 | 39.637 | 77.988 | 55 | 0.41 | 0.10 |
| Br | 1 | 2.698 | 9.038 | 39.542 | 77.940 | 49 | 0.37 | 0.09 |
| Br | 1 | 2.613 | 10.328 | 39.838 | 78.090 | 68 | 0.51 | 0.13 |
| Br | 1 | 2.640 | 9.247 | 39.635 | 77.987 | 55 | 0.41 | 0.10 |
| Br | 1 | 2.640 | 10.124 | 39.770 | 78.055 | 63 | 0.47 | 0.12 |
| Br | 1 | 2.637 | 10.463 | 39.836 | 78.089 | 68 | 0.51 | 0.13 |
| Br | 1 | 2.703 | 9.564 | 39.650 | 77.994 | 56 | 0.42 | 0.10 |
| Br | 1 | 3.179 | 7.281 | 39.311 | 77.824 | 34 | 0.25 | 0.06 |
| Br | 1 | 2.638 | 9.374 | 39.641 | 77.990 | 55 | 0.41 | 0.10 |
| Br | 1 | 2.615 | 9.016 | 39.591 | 77.965 | 52 | 0.39 | 0.10 |
| Br | 1 | 3.190 | 8.000 | 39.388 | 77.862 | 39 | 0.29 | 0.07 |
| Br | 1 | 2.595 | 9.174 | 39.652 | 77.996 | 56 | 0.42 | 0.11 |
| Br | 1 | 2.601 | 9.101 | 39.601 | 77.970 | 53 | 0.39 | 0.10 |
| Br | 1 | 2.631 | 10.518 | 39.839 | 78.090 | 68 | 0.51 | 0.13 |
| Br | 1 | 3.191 | 8.918 | 39.538 | 77.938 | 48 | 0.36 | 0.09 |
| Br | 1 | 3.214 | 9.090 | 39.550 | 77.944 | 49 | 0.37 | 0.09 |
| Br | 1 | 2.610 | 9.022 | 39.603 | 77.971 | 53 | 0.39 | 0.10 |
| Br | 1 | 2.629 | 9.289 | 39.649 | 77.994 | 56 | 0.42 | 0.10 |
| Br | 1 | 3.152 | 7.348 | 39.328 | 77.832 | 35 | 0.26 | 0.07 |
| Br | 1 | 3.230 | 8.902 | 39.508 | 77.922 | 46 | 0.35 | 0.09 |
| Br | 1 | 2.739 | 9.352 | 39.599 | 77.969 | 52 | 0.39 | 0.10 |
| Br | 1 | 3.174 | 8.124 | 39.414 | 77.875 | 40 | 0.30 | 0.08 |
| Br | 1 | 2.655 | 9.083 | 39.597 | 77.968 | 52 | 0.39 | 0.10 |
| Br | 1 | 3.175 | 9.093 | 39.565 | 77.951 | 50 | 0.38 | 0.09 |
| Br | 1 | 2.581 | 9.258 | 39.660 | 78.000 | 56 | 0.42 | 0.11 |
| Ba | 1 | 3.184 | 8.025 | 39.424 | 77.881 | 71 | 0.18 | 0.05 |
| Ba | 1 | 3.203 | 7.956 | 39.413 | 77.875 | 70 | 0.18 | 0.04 |
| Ba | 1 | 3.178 | 8.033 | 39.433 | 77.885 | 72 | 0.18 | 0.05 |
| Ba | 1 | 3.174 | 8.019 | 39.437 | 77.887 | 72 | 0.18 | 0.05 |
| Ba | 1 | 3.164 | 7.946 | 39.413 | 77.875 | 70 | 0.18 | 0.04 |
| Ba | 1 | 3.216 | 7.826 | 39.387 | 77.862 | 67 | 0.17 | 0.04 |
| Ba | 1 | 3.152 | 8.049 | 39.417 | 77.877 | 70 | 0.18 | 0.04 |
| Ba | 1 | 3.177 | 7.668 | 39.363 | 77.850 | 64 | 0.16 | 0.04 |
| Ba | 1 | 3.174 | 7.717 | 39.363 | 77.849 | 64 | 0.16 | 0.04 |
| Ba | 1 | 3.175 | 7.830 | 39.395 | 77.866 | 68 | 0.17 | 0.04 |

### Limits

As a test, six supercells were drawn from the harmonic phonons' own distribution of displacements, with zero-point motion. This is the rms force that the harmonic constants miss in them, as a share of the whole, at the first of 100, 300 and 600 K where it passes 40%. The test's supercell is smaller than the phonons', and has harmonic constants of its own. A large share need not shift an element's mean frequency much.

| T (K) | All atoms of S2 | Mg | Br | Ba |
| --- | --- | --- | --- | --- |
| 600 | 45% | 49% | 44% | 46% |

The motion is harmonic, so the peaks are symmetric. These values have no error bar of their own. In S2 45% of the rms force at 600 K isn't harmonic, so its values at that temperature and above are rough. No separate long-range electric term is added to the phonons, so the splitting of longitudinal from transverse optical modes is missing at Γ and rough near it.

## Optical properties of Ba5Mg4Br18 in polymorph S2

It is one ordered structure, in space group P1.

#### Set-up

The cell has 54 atoms, and these vectors in Å, which fix the axes x, y and z and all fractional coordinates: a₁ = (6.8413, 0.0000, -0.0006); a₂ = (-0.0707, 8.0788, 0.0052); a₃ = (-0.4294, -2.5956, 31.7009). The ground state is that of r²SCAN+rVV10 in VASP, at 600 eV on a 3×2×1 mesh, with 368 valence electrons.

```
       N       E                     dE             d eps       ncg     rms          rms(c)
DAV:   1    -0.891907738499E+03   -0.89191E+03   -0.11703E+01  2115   0.851E+00    0.205E+00
DAV:   2    -0.891913381939E+03   -0.56434E-02   -0.91889E-01  3270   0.430E+00    0.148E+00
DAV:   3    -0.891841148960E+03    0.72233E-01   -0.33095E-01  2625   0.101E+00    0.390E-01
DAV:   4    -0.891844371037E+03   -0.32221E-02   -0.50658E-02  2625   0.489E-01    0.261E-01
DAV:   5    -0.891844208819E+03    0.16222E-03   -0.30190E-03  2940   0.155E-01    0.123E-01
DAV:   6    -0.891844252266E+03   -0.43447E-04   -0.53774E-04  2520   0.609E-02    0.440E-02
DAV:   7    -0.891844239530E+03    0.12736E-04   -0.40567E-04  2925   0.421E-02    0.223E-02
DAV:   8    -0.891844241838E+03   -0.23083E-05   -0.56251E-05  2175   0.168E-02
   1 F= -.89184424E+03 E0= -.89184424E+03  d E =-.381491E-27
```

Its density was then held while many empty bands were found on other meshes. ε₂ is the sum of the squared dipoles of all the vertical transitions at each energy, broadened by Gaussians of 0.1 eV, since tetrahedra need too much memory in so large a cell. This treats electrons and holes as independent, so it has no excitons, no local fields and no transitions that need a phonon. These are the optical run's main settings.

```
ENCUT = 600
NBANDS = 660
ISMEAR = 0
SIGMA = 0.1
METAGGA = R2SCAN
LUSE_VDW = True
BPARAM = 11.95
CPARAM = 0.0093
ICHARG = 11
LOPTICS = True
OMEGAMAX = 120
NEDOS = 12001
CSHIFT = 1e-06
```

#### Convergence

Both meshes are moved off Γ by half a step, along each axis that has more than one point. A point that lies right on a light band's edge gives that edge too much weight, and here the edge is at Γ.

On the 3×3×1 mesh VASP's real part begins with the static tensor:

```
  frequency dependent      REAL DIELECTRIC FUNCTION (independent particle, no local field effects) density-density
     E(ev)        X           Y           Z
    0.000000    3.420440    3.433567    3.428849
```

On the 4×4×1 mesh VASP's real part begins with the static tensor:

```
  frequency dependent      REAL DIELECTRIC FUNCTION (independent particle, no local field effects) density-density
     E(ev)        X           Y           Z
    0.000000    3.422823    3.433980    3.428778
```

| Mesh | Distinct points | Bands | Complete to (eV) | Least direct gap (eV) | ε₁(0) along x | Along y | Along z | Mean |
| --- | --- | --- | --- | --- | --- | --- | --- | --- |
| 3×3×1 | 5 | 660 | 21.76 | 5.165 | 3.420 | 3.433 | 3.429 | 3.427 |
| 4×4×1 | 8 | 660 | 21.78 | 5.124 | 3.423 | 3.434 | 3.429 | 3.428 |

A run is complete up to its top band's lowest level, measured from the valence top. VASP rounds the number of bands up to suit its processors, so two meshes can have unlike numbers. The finer mesh is the one used from here on. As a check, the static limit was also summed directly from the dipoles at the mesh's points, as ε = 1 + (8π e²/V) Σ w r²/ΔE, where r² is the squared dipole as a mean over x, y and z, with e² = 14.400 eV Å, V = 1752.17 Å³ and w each point's weight with its spins. That gives 3.428, against 3.429 from VASP. Up to 19 eV, where both runs are complete, this sum is 3.347 on the coarser mesh and 3.348 on the finer. The table shows how this sum and the oscillator strengths build up with the transitions' energy.

| Up to (eV) | ε₁(0) so far | Electrons' worth of strength |
| --- | --- | --- |
| 6 | 1.079 | 3.29 |
| 7 | 1.483 | 25.48 |
| 8 | 1.953 | 58.95 |
| 9 | 2.281 | 88.87 |
| 10 | 2.553 | 120.07 |
| 11 | 2.779 | 151.53 |
| 12 | 2.906 | 172.67 |
| 13 | 3.002 | 191.73 |
| 14 | 3.079 | 209.55 |
| 16 | 3.168 | 234.59 |
| 18 | 3.292 | 280.96 |
| 20 | 3.373 | 317.18 |
| 22 | 3.406 | 335.24 |
| 24 | 3.419 | 343.80 |
| 26 | 3.423 | 347.19 |
| 28 | 3.425 | 349.12 |
| 30 | 3.426 | 350.77 |
| all | 3.428 | 353.15 |

A complete set of bands would give about the cell's 368 electrons, so 15 are missing, all in transitions above 21.78 eV. One electron's strength at the energy ΔE adds (4π e² ħ²/mV)/ΔE² = 0.79 eV²/ΔE² to the static permittivity. So the permittivity here is too low, by at most 15 × 0.79/21.78² = 0.02, and by less as far as those transitions lie higher.

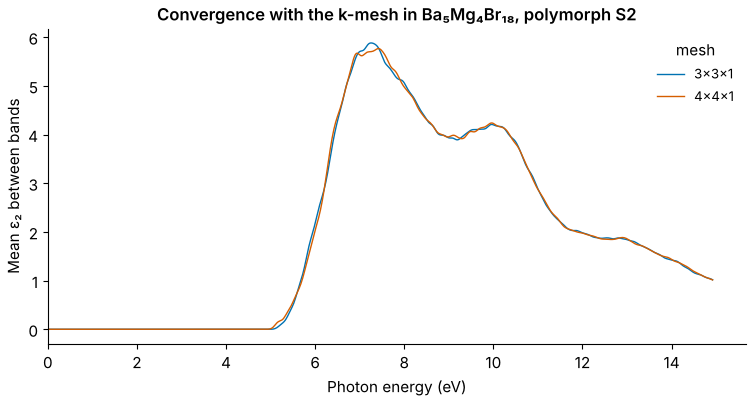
The mean ε₂ of transitions between bands on each k-mesh, as calculated, with no shift and no further smoothing.

#### The gap

The band edges were sought on the finer mesh and in a further run at the held density, at Γ and at the band edges' own points. These are VASP's levels in eV round the gap, where the edges and the least direct gap lie.

```
 k-point     7 :      -0.3750    0.3750    0.0000
  band No.  band energies     occupation
    183       0.1059      2.00000
    184       0.2156      2.00000
    185       5.5192      0.00000
    186       5.5833      0.00000
 k-point     3 :       0.0000    0.0000    0.0000
  band No.  band energies     occupation
    183       0.1674      2.00000
    184       0.2033      2.00000
    185       5.1405      0.00000
    186       5.4392      0.00000
```

So r²SCAN+rVV10 has the valence top at (-0.375, 0.375, 0) and the conduction bottom at Γ, and its gap is 5.1405 − 0.2156 = 4.925 eV. The least direct gap is 4.937 eV, at Γ.

A semilocal functional tends to make gaps too narrow, so the levels were calculated again in the hybrid HSE06. A gap needs fewer k-points than a spectrum does. It was run at 500 eV on a 2×2×1 mesh, with the band edges' own points added at no weight where the mesh lacks them. r²SCAN was run first with the same settings and no rVV10, to give the starting orbitals and a gap to compare with.

```
 k-point     4 :       0.5000    0.5000    0.0000
  band No.  band energies     occupation
    183       0.1134      2.00000
    184       0.2337      2.00000
    185       5.5957      0.00000
    186       5.6335      0.00000
 k-point     1 :       0.0000    0.0000    0.0000
  band No.  band energies     occupation
    183       0.1761      2.00000
    184       0.2129      2.00000
    185       5.2510      0.00000
    186       5.5280      0.00000
```

Its gap is 5.2510 − 0.2337 = 5.017 eV, and its least direct gap among these few points 5.038 eV. The hybrid then took these settings and cycles.

```
ENCUT = 500
NBANDS = 240
GGA = PE
LHFCALC = True
HFSCREEN = 0.20787
PRECFOCK = Fast
```

```
       N       E                     dE             d eps       ncg     rms          rms(c)
DAV:   1    -0.242152633533E+03   -0.24215E+03   -0.98130E+00  2928   0.813E+00    0.387E+00
DAV:   2    -0.242204047156E+03   -0.51414E-01   -0.26816E-01  3760   0.200E+00    0.309E+00
DAV:   3    -0.242194323321E+03    0.97238E-02   -0.13452E-02  3248   0.303E-01    0.232E+00
DAV:   4    -0.242191063814E+03    0.32595E-02   -0.10307E-02  2992   0.175E-01    0.174E+00
DAV:   5    -0.242190961763E+03    0.10205E-03   -0.44984E-03  2704   0.140E-01    0.130E+00
DAV:   6    -0.242191405669E+03   -0.44391E-03   -0.14121E-03  1808   0.131E-01    0.976E-01
DAV:   7    -0.242191807059E+03   -0.40139E-03   -0.78418E-04  1680   0.164E-01
   1 F= -.24219181E+03 E0= -.24219181E+03  d E =-.499193E-22
```

These are its levels at every point that was run.

```
 k-point     1 :       0.0000    0.0000    0.0000
  band No.  band energies     occupation
    183      -0.2906      2.00000
    184      -0.2548      2.00000
    185       5.2474      0.00000
    186       5.6027      0.00000
 k-point     2 :       0.5000    0.0000    0.0000
  band No.  band energies     occupation
    183      -0.3520      2.00000
    184      -0.3346      2.00000
    185       5.5067      0.00000
    186       5.6250      0.00000
 k-point     3 :       0.0000    0.5000    0.0000
  band No.  band energies     occupation
    183      -0.3256      2.00000
    184      -0.2599      2.00000
    185       5.8304      0.00000
    186       5.9041      0.00000
 k-point     4 :       0.5000    0.5000    0.0000
  band No.  band energies     occupation
    183      -0.3671      2.00000
    184      -0.2526      2.00000
    185       5.7990      0.00000
    186       5.8445      0.00000
 k-point     5 :       0.5000    0.3333    0.0000
  band No.  band energies     occupation
    183      -0.3759      2.00000
    184      -0.2702      2.00000
    185       5.7430      0.00000
    186       5.7977      0.00000
```

The valence top lies at (0.5, 0.5, 0) and the conduction bottom at Γ, so the gap is 5.2474 − (-0.2526) = 5.500 eV. Among these points the least direct gap is 5.502 eV, at Γ. At the same settings the hybrid thus changes the gap by +0.483 eV. Those settings, with no rVV10, a lower cutoff and fewer points, take the gap from r²SCAN+rVV10's 4.925 to 5.017 eV, which no error bar here covers. Against the gap of the spectrum's own bands, HSE06's lies 5.5000 − 4.9249 = 0.5751 eV higher. Moving all their empty levels up by that puts their least direct gap at 4.937 + 0.575 = 5.51 eV.

For an error bar both were run again on a 2×1×1 mesh. First r²SCAN, then HSE06:

```
 k-point     1 :       0.0000    0.0000    0.0000
  band No.  band energies     occupation
    183       0.1839      2.00000
    184       0.2241      2.00000
    185       5.2561      0.00000
    186       5.5321      0.00000
```

```
 k-point     1 :       0.0000    0.0000    0.0000
  band No.  band energies     occupation
    183      -0.2844      2.00000
    184      -0.2471      2.00000
    185       5.2604      0.00000
    186       5.6161      0.00000
```

Here the gaps are 5.2561 − 0.2241 = 5.032 eV and 5.2604 − (-0.2471) = 5.507 eV, so the hybrid's change is +0.476 eV. HSE06's gaps on the two meshes differ by |5.5000 − 5.5075| = 0.0075 eV.

Heavy atoms' orbitals make up part of the band edges, so r²SCAN was also run with spinors and spin–orbit coupling, self-consistently on a 2×2×1 mesh with the band edges' own points added. Without the coupling it gave edges that are already printed above. These are the edges with it, where each level holds one electron.

```
 k-point     1 :       0.0000    0.0000    0.0000
  band No.  band energies     occupation
    365       0.2608      1.00000
    366       0.2609      1.00000
    367       0.3135      1.00000
    368       0.3135      1.00000
    369       5.2501      0.00000
    370       5.2501      0.00000
    371       5.5254      0.00000
    372       5.5254      0.00000
```

The gap goes from 5.2510 − 0.2337 = 5.017 eV to 5.2501 − 0.3135 = 4.937 eV, a change of -0.081 eV. Added to HSE06's gap, that gives 5.42 eV. The spectrum below leaves the coupling out.

#### Which transitions are allowed

A transition's oscillator strength along an axis is f = ΔE |r|² / (ħ²/2m), with r the dipole between its two states, read from VASP's file WAVEDER. It is added up over degenerate levels, for one spin. ħ²/2m is 3.810 eV Å². Here and below, physical constants are CODATA's. V1 is the highest filled band and C1 the lowest empty one. Here a transition counts as allowed if f reaches 0.05 along some axis, as forbidden if it stays under 0.001, and as weak in between. These are the lowest at the points of the further run, among those from at most the 11 highest filled bands to at most the 7 lowest empty ones, with r²SCAN+rVV10's own energies.

At (0.125, 0.125, 0):

| ΔE (eV) | From | To | r² along x, y, z (Å²) | f along x | f along y | f along z | Kind |
| --- | --- | --- | --- | --- | --- | --- | --- |
| 5.124 | V1 (Br p 98%) | C1 (Br s 30%, Ba d 27%, Br p 16% and Mg s 13%) | 0.0546, 0.0125, 0.0868 | 0.0734 | 0.0168 | 0.1167 | allowed |
| 5.168 | V2 (Br p 98%) | C1 (Br s 30%, Ba d 27%, Br p 16% and Mg s 13%) | 0.0343, 0.0092, 0.1205 | 0.0466 | 0.0124 | 0.1635 | allowed |
| 5.200 | V3 (Br p 98%) | C1 (Br s 30%, Ba d 27%, Br p 16% and Mg s 13%) | 0.0036, 0.0017, 0.0680 | 0.0050 | 0.0023 | 0.0928 | allowed |
| 5.216 | V4 (Br p 98%) | C1 (Br s 30%, Ba d 27%, Br p 16% and Mg s 13%) | 0.0054, 0.0045, 0.0325 | 0.0073 | 0.0062 | 0.0444 | weak |
| 5.264 | V5 (Br p 98%) | C1 (Br s 30%, Ba d 27%, Br p 16% and Mg s 13%) | 0.0034, 0.0029, 0.0146 | 0.0046 | 0.0040 | 0.0201 | weak |
| 5.295 | V6 (Br p 98%) | C1 (Br s 30%, Ba d 27%, Br p 16% and Mg s 13%) | 0.0305, 0.0007, 0.0031 | 0.0423 | 0.0010 | 0.0043 | weak |
| 5.313 | V1 (Br p 98%) | C2 (Ba d 41%, Br s 20%, Br p 15% and Mg s 11%) | 0.0445, 0.0244, 0.0667 | 0.0620 | 0.0340 | 0.0930 | allowed |
| 5.339 | V7 (Br p 98%) | C1 (Br s 30%, Ba d 27%, Br p 16% and Mg s 13%) | 0.0882, 0.0751, 0.0209 | 0.1236 | 0.1052 | 0.0293 | allowed |
| 5.357 | V2 (Br p 98%) | C2 (Ba d 41%, Br s 20%, Br p 15% and Mg s 11%) | 0.0418, 0.0144, 0.0592 | 0.0588 | 0.0202 | 0.0832 | allowed |
| 5.371 | V8 (Br p 98%) | C1 (Br s 30%, Ba d 27%, Br p 16% and Mg s 13%) | 0.0489, 0.0210, 0.0099 | 0.0689 | 0.0296 | 0.0139 | allowed |
| 5.389 | V3 (Br p 98%) | C2 (Ba d 41%, Br s 20%, Br p 15% and Mg s 11%) | 0.0114, 0.0078, 0.0217 | 0.0161 | 0.0111 | 0.0307 | weak |
| 5.405 | V4 (Br p 98%) | C2 (Ba d 41%, Br s 20%, Br p 15% and Mg s 11%) | 0.0332, 0.0034, 0.0222 | 0.0470 | 0.0048 | 0.0315 | weak |

At (0.5, 0.333, 0):

| ΔE (eV) | From | To | r² along x, y, z (Å²) | f along x | f along y | f along z | Kind |
| --- | --- | --- | --- | --- | --- | --- | --- |
| 5.264 | V1 (Br p 98%) | C1 (Ba d 69%, Br d 13% and Br p 12%) | 0.0022, 0.0040, 0.0003 | 0.0030 | 0.0055 | 0.0004 | weak |
| 5.338 | V1 (Br p 98%) | C2 (Ba d 65%, Br d 14% and Br p 12%) | 0.0022, 0.0007, 0.0018 | 0.0031 | 0.0010 | 0.0026 | weak |
| 5.377 | V2 (Br p 98%) | C1 (Ba d 69%, Br d 13% and Br p 12%) | 0.0034, 0.0054, 0.0002 | 0.0048 | 0.0076 | 0.0003 | weak |
| 5.387 | V1 (Br p 98%) | C3 (Ba d 62%, Br d 14% and Br p 11%) | 0.0002, 0.0003, 0.0007 | 0.0003 | 0.0005 | 0.0009 | forbidden |
| 5.412 | V3 (Br p 98%) | C1 (Ba d 69%, Br d 13% and Br p 12%) | 0.0029, 0.0012, 0.0015 | 0.0041 | 0.0017 | 0.0021 | weak |
| 5.426 | V4 (Br p 98%) | C1 (Ba d 69%, Br d 13% and Br p 12%) | 0.0015, 0.0040, 0.0032 | 0.0022 | 0.0057 | 0.0046 | weak |
| 5.451 | V2 (Br p 98%) | C2 (Ba d 65%, Br d 14% and Br p 12%) | 0.0115, 0.0000, 0.0080 | 0.0165 | 0.0000 | 0.0115 | weak |
| 5.478 | V5 (Br p 98%) | C1 (Ba d 69%, Br d 13% and Br p 12%) | 0.0010, 0.0021, 0.0004 | 0.0014 | 0.0031 | 0.0005 | weak |
| 5.486 | V3 (Br p 98%) | C2 (Ba d 65%, Br d 14% and Br p 12%) | 0.0009, 0.0000, 0.0035 | 0.0013 | 0.0001 | 0.0051 | weak |
| 5.493 | V1 (Br p 98%) | C4 (Ba d 57%, Br d 15%, Br p 12% and Mg s 10%) | 0.0027, 0.0004, 0.0004 | 0.0039 | 0.0006 | 0.0006 | weak |
| 5.500 | V2 (Br p 98%) | C3 (Ba d 62%, Br d 14% and Br p 11%) | 0.0057, 0.0000, 0.0010 | 0.0083 | 0.0000 | 0.0014 | weak |
| 5.500 | V4 (Br p 98%) | C2 (Ba d 65%, Br d 14% and Br p 12%) | 0.0133, 0.0006, 0.0033 | 0.0192 | 0.0008 | 0.0047 | weak |

At Γ:

| ΔE (eV) | From | To | r² along x, y, z (Å²) | f along x | f along y | f along z | Kind |
| --- | --- | --- | --- | --- | --- | --- | --- |
| 4.937 | V1 (Br p 98%) | C1 (Br s 51% and Mg s 19%) | 0.3440, 0.0078, 0.0656 | 0.4458 | 0.0102 | 0.0850 | allowed |
| 4.973 | V2 (Br p 98%) | C1 (Br s 51% and Mg s 19%) | 0.0302, 0.0007, 0.3880 | 0.0394 | 0.0009 | 0.5065 | allowed |
| 5.013 | V3 (Br p 98%) | C1 (Br s 51% and Mg s 19%) | 0.1021, 0.0294, 0.1716 | 0.1343 | 0.0387 | 0.2258 | allowed |
| 5.049 | V4 (Br p 98%) | C1 (Br s 51% and Mg s 19%) | 0.0004, 0.0003, 0.0915 | 0.0005 | 0.0004 | 0.1212 | allowed |
| 5.083 | V5 (Br p 98%) | C1 (Br s 51% and Mg s 19%) | 0.0984, 0.0050, 0.0197 | 0.1313 | 0.0067 | 0.0263 | allowed |
| 5.123 | V6 (Br p 98%) | C1 (Br s 51% and Mg s 19%) | 0.0752, 0.0060, 0.0074 | 0.1011 | 0.0081 | 0.0100 | allowed |
| 5.156 | V7 (Br p 98%) | C1 (Br s 51% and Mg s 19%) | 0.2382, 0.0514, 0.0365 | 0.3224 | 0.0695 | 0.0495 | allowed |
| 5.177 | V8 (Br p 98%) | C1 (Br s 51% and Mg s 19%) | 0.0086, 0.1151, 0.0102 | 0.0117 | 0.1564 | 0.0139 | allowed |
| 5.214 | V9 (Br p 98%) | C1 (Br s 51% and Mg s 19%) | 0.0013, 0.3064, 0.0031 | 0.0018 | 0.4194 | 0.0043 | allowed |
| 5.235 | V10 (Br p 98%) | C1 (Br s 51% and Mg s 19%) | 0.0041, 0.0055, 0.0197 | 0.0056 | 0.0075 | 0.0271 | weak |
| 5.236 | V1 (Br p 98%) | C2 (Ba d 37%, Br s 22%, Br p 15% and Mg s 14%) | 0.0717, 0.0070, 0.0017 | 0.0986 | 0.0097 | 0.0024 | allowed |
| 5.244 | V11 (Br p 98%) | C1 (Br s 51% and Mg s 19%) | 0.0165, 0.0141, 0.0126 | 0.0227 | 0.0194 | 0.0173 | weak |

The lowest transition, at Γ, goes from Br p 98% to Br s 51% and Mg s 19%. It is allowed, with f = 0.446 along x.

#### The spectrum

These are rows of VASP's imaginary part, every 0.1 eV and then every 0.5, on the 4×4×1 mesh, from just under the gap, before any shift.

```
  frequency dependent IMAGINARY DIELECTRIC FUNCTION (independent particle, no local field effects) density-density
     E(ev)      X         Y         Z
    4.700000    0.000000    0.000000    0.000000
    4.800000    0.000001    0.000000    0.000002
    4.900000    0.000213    0.000044    0.000449
    5.000000    0.008720    0.001703    0.021537
    5.100000    0.063147    0.013653    0.181039
    5.200000    0.137714    0.049340    0.318710
    5.300000    0.289250    0.152157    0.273175
    5.400000    0.442709    0.346013    0.342934
    5.500000    0.606563    0.553193    0.507747
    5.600000    0.910973    0.642430    0.730281
    5.700000    1.149556    0.910338    0.904651
    5.800000    1.471278    1.407136    1.090006
    5.900000    1.871988    1.792975    1.398599
    6.000000    2.305787    2.033235    1.775434
    6.100000    2.703224    2.261195    2.171603
    6.200000    3.171977    2.648135    2.718713
    6.300000    3.865040    3.211022    3.277725
    6.400000    4.372291    3.797913    3.893566
    6.500000    4.583184    4.097018    4.437721
    6.600000    4.759949    4.417609    4.809053
    6.700000    5.012094    4.888820    5.095709
    6.800000    5.217747    5.229721    5.585192
    6.900000    5.399306    5.665022    5.833018
    7.000000    5.482114    5.691407    5.695537
    7.100000    5.566190    5.642732    5.733099
    7.200000    5.515878    5.780674    5.826370
    7.300000    5.477676    5.910831    5.780313
    7.400000    5.543806    5.940184    5.809865
    7.500000    5.404371    5.861370    5.858232
    7.600000    5.281855    5.710716    5.730903
    7.700000    5.142360    5.469888    5.558403
    7.800000    4.982094    5.406755    5.501944
    7.900000    4.830872    5.278302    5.297363
    8.000000    4.658321    5.141316    5.136323
    8.100000    4.617815    4.866658    5.112520
    8.200000    4.544369    4.784608    4.904721
    8.300000    4.363671    4.703404    4.613303
    8.400000    4.208823    4.580493    4.447505
    8.500000    4.167503    4.527982    4.220590
    8.600000    4.220211    4.452916    3.995340
    8.700000    4.006491    4.341600    3.926279
    8.800000    3.881086    4.323801    3.834585
    8.900000    3.845349    4.304854    3.767579
    9.000000    3.849374    4.156598    3.867557
    9.100000    3.923438    4.128324    3.889677
    9.200000    3.949029    4.067468    3.827865
    9.300000    3.897359    4.067434    3.777148
    9.400000    4.008918    4.102900    3.846237
    9.500000    4.108963    4.089883    4.007230
    9.600000    4.033368    4.063582    4.091781
    9.700000    4.079622    4.081798    4.215599
    9.800000    4.107317    4.121649    4.240638
    9.900000    4.129757    4.175880    4.306260
   10.000000    4.158551    4.256599    4.270457
   10.100000    4.116460    4.256216    4.165043
   10.200000    4.070989    4.182414    4.180913
   10.300000    3.962350    4.086330    4.182870
   10.400000    3.808879    3.946131    4.056683
   10.500000    3.708852    3.837090    3.885304
   10.600000    3.624259    3.700997    3.685512
   10.700000    3.422756    3.496083    3.446601
   10.800000    3.213726    3.339929    3.201562
   10.900000    3.043237    3.165741    2.951047
   11.000000    2.833859    2.996739    2.782681
   11.100000    2.672829    2.845636    2.655373
   11.200000    2.551594    2.653232    2.481638
   11.300000    2.418224    2.465483    2.353488
   11.400000    2.301122    2.362971    2.285414
   11.500000    2.165778    2.252355    2.197161
   11.600000    2.071749    2.093354    2.116709
   11.700000    2.025793    2.025684    2.098759
   11.800000    1.997190    1.993375    2.083529
   11.900000    1.946687    1.940910    2.099396
   12.000000    1.899709    1.911484    2.111036
   12.100000    1.880545    1.877593    2.078419
   12.200000    1.906943    1.838864    2.027965
   12.300000    1.876549    1.840425    1.965449
   12.400000    1.834353    1.833877    1.907581
   12.500000    1.829837    1.819818    1.903085
   12.600000    1.841872    1.803002    1.891976
   12.700000    1.881157    1.820312    1.839685
   12.800000    1.969810    1.817670    1.820566
   12.900000    2.033254    1.802432    1.810643
   13.000000    2.012380    1.769962    1.792438
   13.100000    1.933561    1.696679    1.764953
   13.200000    1.864091    1.652375    1.730107
   13.300000    1.803327    1.657152    1.704927
   13.400000    1.760173    1.664478    1.632618
   13.500000    1.709826    1.631957    1.570630
   13.600000    1.643651    1.589250    1.523731
   13.700000    1.591795    1.545472    1.473345
   13.800000    1.560472    1.505328    1.439254
   13.900000    1.565485    1.462468    1.413556
   14.000000    1.519129    1.393081    1.390436
   14.100000    1.464885    1.333923    1.363809
   14.200000    1.415937    1.317613    1.322550
   14.300000    1.341207    1.284465    1.293860
   14.400000    1.275692    1.213939    1.270923
   14.500000    1.214189    1.143947    1.208770
   14.600000    1.170470    1.121124    1.143756
   14.700000    1.110400    1.082170    1.092434
   14.800000    1.069677    1.049817    1.052066
   14.900000    1.038997    1.003885    1.023437
   15.000000    0.998844    0.955496    0.980654
   15.500000    0.887426    0.868152    0.862888
   16.000000    0.815969    0.794020    0.802931
   16.500000    1.147978    1.326252    1.123556
   17.000000    2.479308    1.983920    1.717688
   17.500000    2.148363    1.785447    2.125524
   18.000000    1.773111    1.961897    2.118340
   18.500000    1.613607    1.767654    1.632285
   19.000000    1.105274    1.075157    1.052648
   19.500000    0.711192    0.723919    0.772521
   20.000000    0.643804    0.673322    0.676918
   20.500000    0.582215    0.627141    0.615238
   21.000000    0.514887    0.577266    0.539969
   21.500000    0.451798    0.501750    0.463134
```

Every transition under 30 eV was moved up by the 0.575 eV that brings the gap to HSE06's, with its dipole kept, and ε₁ was found again. That takes the mean static permittivity from 3.43 to 3.28, with principal values from 3.26 to 3.30.

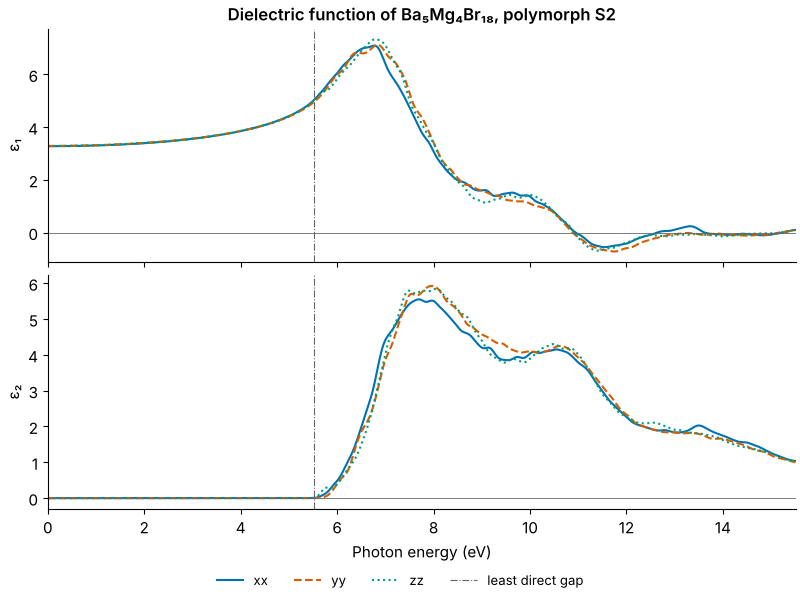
The real (top) and imaginary (bottom) diagonal parts of the dielectric tensor from independent transitions in r²SCAN+rVV10, moved up by 0.58 eV to HSE06's gap, smoothed by 0.05 eV.

The table gives the tensor that results, in the axes above, each value as a mean over 0.02 eV. The complex index is n + ik = √ε, the absorption coefficient is α = 4πk/λ, and the reflectance face on is |(√ε − 1)/(√ε + 1)|². In the table n, k and α are those of the mean of the tensor's diagonal, and R is the mean over its three principal polarisations.

| Energy (eV) | ε₁ xx | ε₁ yy | ε₁ zz | ε₁ xy | ε₁ xz | ε₁ yz | ε₂ xx | ε₂ yy | ε₂ zz | ε₂ xy | ε₂ xz | ε₂ yz | n | k | α (1/µm) | R (%) |
| --- | --- | --- | --- | --- | --- | --- | --- | --- | --- | --- | --- | --- | --- | --- | --- | --- |
| 0.0 | 3.28 | 3.29 | 3.28 | 0.01 | 0.01 | -0.02 | 0.00 | 0.00 | 0.00 | 0.00 | 0.00 | 0.00 | 1.812 | 0.000 | 0.00 | 8.3 |
| 0.5 | 3.28 | 3.29 | 3.29 | 0.01 | 0.01 | -0.02 | 0.00 | 0.00 | 0.00 | 0.00 | 0.00 | 0.00 | 1.814 | 0.000 | 0.00 | 8.4 |
| 1.0 | 3.30 | 3.31 | 3.31 | 0.01 | 0.01 | -0.02 | 0.00 | 0.00 | 0.00 | 0.00 | 0.00 | 0.00 | 1.819 | 0.000 | 0.00 | 8.4 |
| 1.5 | 3.34 | 3.35 | 3.34 | 0.01 | 0.01 | -0.02 | 0.00 | 0.00 | 0.00 | 0.00 | 0.00 | 0.00 | 1.829 | 0.000 | 0.00 | 8.6 |
| 2.0 | 3.39 | 3.40 | 3.40 | 0.01 | 0.01 | -0.02 | 0.00 | 0.00 | 0.00 | 0.00 | 0.00 | 0.00 | 1.843 | 0.000 | 0.00 | 8.8 |
| 2.5 | 3.46 | 3.47 | 3.47 | 0.01 | 0.01 | -0.02 | 0.00 | 0.00 | 0.00 | 0.00 | 0.00 | 0.00 | 1.862 | 0.000 | 0.00 | 9.1 |
| 3.0 | 3.56 | 3.57 | 3.56 | 0.01 | 0.01 | -0.02 | 0.00 | 0.00 | 0.00 | 0.00 | 0.00 | 0.00 | 1.887 | 0.000 | 0.00 | 9.4 |
| 3.5 | 3.68 | 3.69 | 3.69 | 0.01 | 0.01 | -0.02 | 0.00 | 0.00 | 0.00 | 0.00 | 0.00 | 0.00 | 1.920 | 0.000 | 0.00 | 9.9 |
| 4.0 | 3.85 | 3.85 | 3.85 | 0.01 | 0.02 | -0.02 | 0.00 | 0.00 | 0.00 | 0.00 | 0.00 | 0.00 | 1.963 | 0.000 | 0.00 | 10.6 |
| 4.5 | 4.08 | 4.08 | 4.08 | 0.02 | 0.02 | -0.03 | 0.00 | 0.00 | 0.00 | 0.00 | 0.00 | 0.00 | 2.020 | 0.000 | 0.00 | 11.4 |
| 4.6 | 4.14 | 4.13 | 4.13 | 0.02 | 0.02 | -0.03 | 0.00 | 0.00 | 0.00 | 0.00 | 0.00 | 0.00 | 2.033 | 0.000 | 0.00 | 11.6 |
| 4.7 | 4.20 | 4.19 | 4.19 | 0.02 | 0.02 | -0.03 | 0.00 | 0.00 | 0.00 | 0.00 | 0.00 | 0.00 | 2.048 | 0.000 | 0.00 | 11.8 |
| 4.8 | 4.27 | 4.26 | 4.26 | 0.02 | 0.02 | -0.03 | 0.00 | 0.00 | 0.00 | 0.00 | 0.00 | 0.00 | 2.064 | 0.000 | 0.00 | 12.1 |
| 4.9 | 4.34 | 4.33 | 4.33 | 0.02 | 0.02 | -0.03 | 0.00 | 0.00 | 0.00 | 0.00 | 0.00 | 0.00 | 2.081 | 0.000 | 0.00 | 12.3 |
| 5.0 | 4.42 | 4.40 | 4.41 | 0.02 | 0.02 | -0.03 | 0.00 | 0.00 | 0.00 | 0.00 | 0.00 | 0.00 | 2.100 | 0.000 | 0.00 | 12.6 |
| 5.1 | 4.50 | 4.48 | 4.49 | 0.02 | 0.02 | -0.03 | 0.00 | 0.00 | 0.00 | 0.00 | 0.00 | 0.00 | 2.120 | 0.000 | 0.00 | 12.9 |
| 5.2 | 4.60 | 4.57 | 4.59 | 0.02 | 0.02 | -0.03 | 0.00 | 0.00 | 0.00 | 0.00 | 0.00 | 0.00 | 2.142 | 0.000 | 0.00 | 13.2 |
| 5.3 | 4.71 | 4.68 | 4.70 | 0.02 | 0.02 | -0.03 | 0.00 | 0.00 | 0.00 | 0.00 | 0.00 | 0.00 | 2.167 | 0.000 | 0.00 | 13.6 |
| 5.4 | 4.84 | 4.79 | 4.82 | 0.02 | 0.02 | -0.03 | 0.00 | 0.00 | 0.00 | 0.00 | 0.00 | 0.00 | 2.195 | 0.000 | 0.00 | 14.0 |
| 5.5 | 4.99 | 4.92 | 4.98 | 0.02 | 0.01 | -0.03 | 0.00 | 0.00 | 0.00 | 0.00 | 0.00 | 0.00 | 2.228 | 0.000 | 0.00 | 14.5 |
| 5.6 | 5.18 | 5.08 | 5.20 | 0.02 | 0.00 | -0.03 | 0.02 | 0.00 | 0.04 | -0.01 | -0.02 | 0.01 | 2.271 | 0.005 | 0.28 | 15.1 |
| 5.7 | 5.39 | 5.27 | 5.38 | 0.03 | 0.02 | -0.04 | 0.08 | 0.02 | 0.24 | -0.01 | -0.06 | 0.02 | 2.312 | 0.025 | 1.43 | 15.7 |
| 5.8 | 5.61 | 5.51 | 5.38 | 0.03 | 0.08 | -0.06 | 0.16 | 0.06 | 0.30 | 0.00 | -0.04 | 0.02 | 2.346 | 0.038 | 2.21 | 16.2 |
| 5.9 | 5.85 | 5.78 | 5.58 | 0.04 | 0.08 | -0.07 | 0.34 | 0.19 | 0.28 | 0.00 | -0.01 | 0.00 | 2.397 | 0.056 | 3.35 | 16.9 |
| 6.0 | 6.02 | 6.00 | 5.83 | 0.02 | 0.07 | -0.06 | 0.47 | 0.41 | 0.38 | 0.03 | 0.00 | -0.01 | 2.441 | 0.086 | 5.25 | 17.6 |
| 6.1 | 6.30 | 6.13 | 6.07 | -0.01 | 0.09 | -0.03 | 0.68 | 0.58 | 0.56 | -0.01 | 0.00 | 0.00 | 2.487 | 0.122 | 7.56 | 18.3 |
| 6.2 | 6.47 | 6.39 | 6.24 | 0.03 | 0.12 | -0.08 | 0.97 | 0.68 | 0.77 | -0.05 | 0.04 | 0.02 | 2.528 | 0.160 | 10.03 | 18.9 |
| 6.3 | 6.65 | 6.75 | 6.42 | 0.07 | 0.07 | -0.08 | 1.22 | 1.03 | 0.95 | -0.02 | 0.10 | -0.02 | 2.579 | 0.207 | 13.19 | 19.7 |
| 6.4 | 6.85 | 6.84 | 6.66 | 0.02 | 0.04 | -0.09 | 1.57 | 1.52 | 1.16 | 0.01 | 0.06 | -0.02 | 2.619 | 0.270 | 17.53 | 20.5 |
| 6.5 | 6.98 | 6.80 | 6.91 | 0.03 | 0.06 | -0.06 | 1.97 | 1.86 | 1.49 | -0.06 | 0.08 | -0.08 | 2.647 | 0.335 | 22.08 | 21.1 |
| 6.6 | 7.02 | 6.81 | 7.08 | 0.08 | 0.02 | 0.02 | 2.41 | 2.07 | 1.86 | -0.04 | 0.12 | -0.01 | 2.669 | 0.396 | 26.48 | 21.6 |
| 6.7 | 7.05 | 6.97 | 7.28 | 0.07 | -0.03 | -0.05 | 2.79 | 2.34 | 2.30 | -0.06 | 0.11 | 0.08 | 2.704 | 0.458 | 31.10 | 22.4 |
| 6.8 | 7.13 | 7.12 | 7.35 | 0.18 | -0.09 | -0.16 | 3.34 | 2.78 | 2.88 | -0.08 | 0.10 | 0.05 | 2.739 | 0.548 | 37.75 | 23.3 |
| 6.9 | 6.88 | 7.12 | 7.30 | 0.24 | -0.14 | -0.17 | 4.04 | 3.38 | 3.43 | 0.05 | 0.02 | -0.05 | 2.744 | 0.659 | 46.11 | 24.1 |
| 7.0 | 6.39 | 6.83 | 7.12 | 0.19 | -0.14 | -0.12 | 4.45 | 3.89 | 4.04 | 0.15 | -0.07 | -0.07 | 2.713 | 0.760 | 53.93 | 24.5 |
| 7.1 | 6.00 | 6.59 | 6.77 | 0.10 | -0.10 | -0.13 | 4.61 | 4.15 | 4.54 | 0.19 | -0.20 | -0.08 | 2.673 | 0.830 | 59.71 | 24.6 |
| 7.2 | 5.77 | 6.49 | 6.39 | 0.05 | 0.07 | -0.09 | 4.82 | 4.53 | 4.86 | 0.15 | -0.28 | -0.11 | 2.649 | 0.894 | 65.22 | 24.9 |
| 7.3 | 5.46 | 6.19 | 6.16 | 0.04 | 0.25 | -0.09 | 5.07 | 4.98 | 5.21 | 0.15 | -0.19 | -0.05 | 2.622 | 0.969 | 71.71 | 25.4 |
| 7.4 | 5.13 | 5.88 | 5.67 | 0.02 | 0.28 | -0.17 | 5.26 | 5.34 | 5.70 | 0.15 | -0.06 | -0.07 | 2.582 | 1.052 | 78.92 | 25.9 |
| 7.5 | 4.75 | 5.30 | 4.98 | -0.02 | 0.32 | -0.17 | 5.44 | 5.73 | 5.83 | 0.15 | 0.02 | -0.15 | 2.507 | 1.130 | 85.86 | 26.1 |
| 7.6 | 4.38 | 4.76 | 4.58 | -0.02 | 0.29 | -0.15 | 5.51 | 5.67 | 5.69 | 0.09 | 0.14 | -0.22 | 2.431 | 1.156 | 89.07 | 25.8 |
| 7.7 | 3.99 | 4.52 | 4.34 | 0.02 | 0.26 | -0.06 | 5.57 | 5.66 | 5.76 | 0.12 | 0.20 | -0.28 | 2.386 | 1.187 | 92.64 | 25.9 |
| 7.8 | 3.65 | 4.24 | 3.95 | -0.02 | 0.22 | 0.03 | 5.48 | 5.82 | 5.80 | 0.12 | 0.27 | -0.25 | 2.332 | 1.222 | 96.60 | 25.9 |
| 7.9 | 3.45 | 3.84 | 3.67 | 0.01 | 0.19 | 0.06 | 5.49 | 5.92 | 5.76 | 0.13 | 0.39 | -0.18 | 2.285 | 1.252 | 100.28 | 26.0 |
| 8.0 | 3.07 | 3.41 | 3.41 | -0.04 | -0.03 | 0.01 | 5.53 | 5.93 | 5.83 | 0.20 | 0.52 | -0.14 | 2.229 | 1.293 | 104.84 | 26.3 |
| 8.1 | 2.75 | 3.01 | 2.99 | -0.15 | -0.25 | 0.00 | 5.37 | 5.84 | 5.86 | 0.16 | 0.38 | -0.20 | 2.157 | 1.319 | 108.28 | 26.3 |
| 8.2 | 2.52 | 2.65 | 2.62 | -0.18 | -0.29 | 0.07 | 5.25 | 5.65 | 5.68 | 0.06 | 0.21 | -0.22 | 2.086 | 1.325 | 110.12 | 26.0 |
| 8.3 | 2.29 | 2.50 | 2.42 | -0.12 | -0.27 | 0.10 | 5.10 | 5.44 | 5.55 | 0.00 | 0.13 | -0.20 | 2.035 | 1.318 | 110.86 | 25.7 |
| 8.4 | 2.12 | 2.29 | 2.13 | -0.08 | -0.29 | 0.16 | 4.95 | 5.39 | 5.46 | 0.00 | 0.05 | -0.18 | 1.986 | 1.326 | 112.92 | 25.6 |
| 8.5 | 1.97 | 2.08 | 1.91 | -0.08 | -0.26 | 0.18 | 4.78 | 5.24 | 5.25 | 0.00 | -0.06 | -0.15 | 1.930 | 1.318 | 113.56 | 25.2 |
| 8.6 | 1.93 | 1.86 | 1.82 | -0.06 | -0.15 | 0.23 | 4.63 | 5.07 | 5.13 | -0.04 | -0.12 | -0.06 | 1.891 | 1.307 | 113.95 | 24.9 |
| 8.7 | 1.84 | 1.80 | 1.56 | 0.00 | -0.08 | 0.14 | 4.61 | 4.82 | 5.08 | -0.03 | -0.07 | 0.03 | 1.854 | 1.304 | 114.99 | 24.7 |
| 8.8 | 1.67 | 1.76 | 1.31 | 0.01 | -0.08 | 0.07 | 4.50 | 4.79 | 4.82 | 0.02 | -0.07 | -0.01 | 1.809 | 1.300 | 115.92 | 24.5 |
| 8.9 | 1.59 | 1.64 | 1.26 | 0.00 | -0.07 | 0.07 | 4.32 | 4.67 | 4.57 | 0.04 | -0.07 | -0.02 | 1.769 | 1.277 | 115.23 | 23.9 |
| 9.0 | 1.59 | 1.60 | 1.17 | -0.02 | -0.06 | 0.05 | 4.18 | 4.57 | 4.41 | 0.05 | -0.13 | -0.06 | 1.743 | 1.259 | 114.81 | 23.5 |
| 9.1 | 1.63 | 1.53 | 1.11 | -0.03 | 0.04 | 0.11 | 4.19 | 4.51 | 4.15 | 0.07 | -0.14 | -0.06 | 1.723 | 1.243 | 114.69 | 23.1 |
| 9.2 | 1.43 | 1.44 | 1.22 | -0.08 | 0.09 | 0.09 | 4.19 | 4.43 | 3.97 | 0.04 | -0.09 | -0.01 | 1.699 | 1.235 | 115.16 | 22.9 |
| 9.3 | 1.37 | 1.40 | 1.26 | -0.06 | 0.14 | 0.03 | 3.96 | 4.33 | 3.91 | -0.02 | -0.05 | -0.03 | 1.677 | 1.212 | 114.22 | 22.3 |
| 9.4 | 1.45 | 1.38 | 1.30 | 0.01 | 0.15 | 0.04 | 3.87 | 4.33 | 3.81 | 0.00 | 0.06 | -0.10 | 1.674 | 1.196 | 113.92 | 22.0 |
| 9.5 | 1.48 | 1.23 | 1.42 | -0.01 | 0.09 | 0.12 | 3.85 | 4.26 | 3.77 | 0.06 | 0.13 | -0.11 | 1.669 | 1.187 | 114.30 | 21.8 |
| 9.6 | 1.52 | 1.22 | 1.44 | -0.04 | 0.01 | 0.14 | 3.85 | 4.15 | 3.88 | 0.02 | 0.13 | -0.06 | 1.672 | 1.184 | 115.21 | 21.7 |
| 9.7 | 1.50 | 1.18 | 1.33 | 0.01 | -0.02 | 0.14 | 3.95 | 4.11 | 3.88 | 0.03 | 0.11 | -0.06 | 1.664 | 1.196 | 117.62 | 22.0 |
| 9.8 | 1.39 | 1.19 | 1.32 | -0.01 | -0.05 | 0.19 | 3.93 | 4.05 | 3.82 | 0.09 | 0.06 | -0.07 | 1.649 | 1.192 | 118.45 | 21.9 |
| 9.9 | 1.42 | 1.18 | 1.37 | -0.06 | 0.00 | 0.25 | 3.91 | 4.08 | 3.78 | 0.09 | 0.03 | 0.03 | 1.652 | 1.186 | 119.05 | 21.8 |
| 10.0 | 1.39 | 1.10 | 1.44 | -0.10 | 0.01 | 0.17 | 4.05 | 4.12 | 3.89 | 0.03 | 0.06 | 0.12 | 1.664 | 1.207 | 122.35 | 22.2 |
| 10.1 | 1.19 | 1.02 | 1.37 | -0.02 | 0.02 | 0.08 | 4.09 | 4.07 | 4.02 | 0.02 | 0.06 | 0.09 | 1.647 | 1.233 | 126.19 | 22.8 |
| 10.2 | 1.13 | 0.99 | 1.30 | -0.06 | 0.03 | 0.11 | 4.03 | 4.08 | 4.13 | 0.08 | 0.12 | 0.07 | 1.639 | 1.244 | 128.62 | 23.0 |
| 10.3 | 1.04 | 0.93 | 1.12 | -0.09 | -0.03 | 0.08 | 4.10 | 4.09 | 4.23 | 0.03 | 0.16 | 0.09 | 1.627 | 1.271 | 132.73 | 23.6 |
| 10.4 | 0.92 | 0.87 | 0.98 | -0.06 | -0.07 | 0.07 | 4.10 | 4.13 | 4.26 | 0.04 | 0.14 | 0.08 | 1.610 | 1.293 | 136.27 | 24.1 |
| 10.5 | 0.79 | 0.76 | 0.76 | -0.09 | -0.10 | 0.07 | 4.15 | 4.20 | 4.32 | 0.05 | 0.14 | 0.09 | 1.592 | 1.327 | 141.27 | 24.9 |
| 10.6 | 0.59 | 0.57 | 0.53 | -0.09 | -0.15 | 0.07 | 4.15 | 4.26 | 4.24 | 0.05 | 0.13 | 0.11 | 1.552 | 1.358 | 145.88 | 25.7 |
| 10.7 | 0.43 | 0.36 | 0.43 | -0.13 | -0.18 | 0.00 | 4.11 | 4.24 | 4.15 | 0.06 | 0.07 | 0.13 | 1.516 | 1.374 | 149.00 | 26.2 |
| 10.8 | 0.23 | 0.15 | 0.30 | -0.18 | -0.17 | -0.03 | 4.05 | 4.17 | 4.19 | 0.00 | 0.03 | 0.07 | 1.479 | 1.399 | 153.10 | 27.0 |
| 10.9 | 0.05 | -0.03 | 0.03 | -0.15 | -0.19 | -0.02 | 3.93 | 4.06 | 4.17 | -0.07 | 0.00 | 0.06 | 1.426 | 1.420 | 156.89 | 27.8 |
| 11.0 | -0.06 | -0.17 | -0.20 | -0.10 | -0.16 | -0.02 | 3.78 | 3.91 | 4.02 | -0.09 | -0.07 | 0.05 | 1.371 | 1.423 | 158.68 | 28.3 |
| 11.1 | -0.16 | -0.30 | -0.39 | -0.05 | -0.10 | -0.04 | 3.69 | 3.81 | 3.84 | -0.07 | -0.08 | 0.04 | 1.324 | 1.428 | 160.61 | 28.8 |
| 11.2 | -0.33 | -0.46 | -0.55 | -0.06 | -0.08 | -0.01 | 3.58 | 3.64 | 3.62 | -0.04 | -0.06 | -0.01 | 1.264 | 1.429 | 162.27 | 29.5 |
| 11.3 | -0.46 | -0.53 | -0.64 | -0.08 | -0.06 | 0.01 | 3.36 | 3.46 | 3.39 | -0.06 | -0.06 | 0.02 | 1.204 | 1.413 | 161.79 | 29.7 |
| 11.4 | -0.51 | -0.61 | -0.70 | -0.06 | -0.04 | -0.01 | 3.17 | 3.30 | 3.14 | -0.08 | -0.05 | 0.01 | 1.153 | 1.390 | 160.61 | 29.8 |
| 11.5 | -0.56 | -0.66 | -0.67 | -0.04 | -0.04 | 0.00 | 2.99 | 3.12 | 2.90 | -0.07 | -0.03 | 0.00 | 1.105 | 1.359 | 158.42 | 29.6 |
| 11.6 | -0.55 | -0.68 | -0.60 | -0.04 | -0.06 | 0.01 | 2.79 | 2.96 | 2.75 | -0.08 | -0.04 | 0.00 | 1.069 | 1.325 | 155.78 | 29.2 |
| 11.7 | -0.51 | -0.72 | -0.59 | -0.02 | -0.04 | 0.02 | 2.64 | 2.80 | 2.61 | -0.08 | -0.06 | -0.01 | 1.036 | 1.296 | 153.71 | 28.9 |
| 11.8 | -0.49 | -0.72 | -0.54 | 0.00 | -0.02 | 0.02 | 2.52 | 2.60 | 2.44 | -0.07 | -0.04 | 0.01 | 1.001 | 1.259 | 150.63 | 28.4 |
| 11.9 | -0.45 | -0.65 | -0.44 | 0.01 | -0.02 | 0.02 | 2.39 | 2.43 | 2.33 | -0.05 | -0.02 | 0.00 | 0.981 | 1.215 | 146.52 | 27.3 |
| 12.0 | -0.42 | -0.59 | -0.38 | 0.00 | -0.02 | 0.02 | 2.27 | 2.34 | 2.27 | -0.05 | -0.01 | 0.00 | 0.968 | 1.184 | 143.98 | 26.6 |
| 12.1 | -0.35 | -0.57 | -0.33 | 0.01 | -0.04 | 0.03 | 2.14 | 2.21 | 2.17 | -0.04 | 0.01 | -0.01 | 0.947 | 1.147 | 140.62 | 25.8 |
| 12.2 | -0.25 | -0.48 | -0.23 | 0.00 | -0.08 | 0.07 | 2.06 | 2.07 | 2.12 | -0.03 | 0.00 | 0.00 | 0.945 | 1.102 | 136.23 | 24.4 |
| 12.3 | -0.18 | -0.37 | -0.17 | -0.02 | -0.09 | 0.07 | 2.02 | 2.02 | 2.09 | -0.04 | -0.04 | 0.06 | 0.953 | 1.073 | 133.78 | 23.3 |
| 12.4 | -0.14 | -0.32 | -0.11 | -0.01 | -0.08 | 0.03 | 1.98 | 1.98 | 2.08 | -0.06 | -0.07 | 0.07 | 0.957 | 1.052 | 132.23 | 22.5 |
| 12.5 | -0.09 | -0.26 | -0.08 | 0.00 | -0.05 | 0.02 | 1.93 | 1.93 | 2.10 | -0.05 | -0.10 | 0.05 | 0.962 | 1.034 | 130.98 | 21.9 |
| 12.6 | -0.03 | -0.21 | -0.11 | 0.02 | -0.01 | 0.01 | 1.89 | 1.90 | 2.11 | -0.05 | -0.10 | 0.05 | 0.963 | 1.022 | 130.51 | 21.4 |
| 12.7 | 0.04 | -0.18 | -0.13 | 0.03 | 0.02 | 0.02 | 1.89 | 1.86 | 2.06 | -0.04 | -0.07 | 0.06 | 0.962 | 1.007 | 129.66 | 20.9 |
| 12.8 | 0.06 | -0.11 | -0.14 | 0.04 | 0.01 | 0.00 | 1.91 | 1.83 | 2.01 | -0.01 | -0.05 | 0.08 | 0.962 | 0.996 | 129.27 | 20.5 |
| 12.9 | 0.06 | -0.08 | -0.13 | 0.01 | 0.02 | -0.03 | 1.86 | 1.84 | 1.95 | 0.00 | -0.06 | 0.07 | 0.958 | 0.984 | 128.67 | 20.2 |
| 13.0 | 0.11 | -0.07 | -0.09 | 0.00 | 0.04 | -0.03 | 1.83 | 1.83 | 1.90 | -0.02 | -0.04 | 0.06 | 0.959 | 0.967 | 127.46 | 19.7 |
| 13.1 | 0.16 | -0.05 | -0.07 | 0.01 | 0.02 | -0.05 | 1.83 | 1.81 | 1.91 | -0.03 | -0.02 | 0.05 | 0.966 | 0.958 | 127.25 | 19.3 |
| 13.2 | 0.20 | -0.02 | -0.09 | 0.03 | 0.03 | -0.07 | 1.85 | 1.81 | 1.88 | -0.01 | -0.01 | 0.03 | 0.969 | 0.952 | 127.38 | 19.0 |
| 13.3 | 0.25 | -0.02 | -0.08 | 0.01 | 0.01 | -0.06 | 1.90 | 1.82 | 1.83 | 0.01 | 0.02 | 0.00 | 0.975 | 0.949 | 127.92 | 18.9 |
| 13.4 | 0.22 | -0.04 | -0.06 | -0.02 | -0.01 | -0.04 | 1.99 | 1.82 | 1.82 | -0.01 | 0.00 | -0.01 | 0.979 | 0.957 | 129.95 | 19.1 |
| 13.5 | 0.12 | -0.07 | -0.06 | 0.01 | -0.01 | -0.03 | 2.04 | 1.80 | 1.81 | -0.04 | 0.00 | -0.01 | 0.969 | 0.971 | 132.84 | 19.7 |
| 13.6 | 0.01 | -0.10 | -0.08 | 0.04 | -0.02 | -0.04 | 1.99 | 1.75 | 1.79 | -0.02 | 0.00 | -0.01 | 0.946 | 0.975 | 134.35 | 20.2 |
| 13.7 | -0.04 | -0.09 | -0.09 | 0.03 | -0.03 | -0.04 | 1.91 | 1.68 | 1.76 | 0.02 | -0.01 | -0.01 | 0.925 | 0.964 | 133.89 | 20.2 |
| 13.8 | -0.06 | -0.05 | -0.10 | 0.00 | -0.03 | -0.05 | 1.84 | 1.65 | 1.72 | 0.03 | -0.04 | -0.02 | 0.914 | 0.951 | 133.03 | 20.0 |
| 13.9 | -0.06 | -0.03 | -0.13 | 0.00 | 0.00 | -0.04 | 1.79 | 1.66 | 1.69 | 0.01 | -0.05 | -0.05 | 0.906 | 0.947 | 133.41 | 20.0 |
| 14.0 | -0.08 | -0.06 | -0.15 | -0.02 | 0.01 | 0.00 | 1.75 | 1.66 | 1.61 | 0.03 | -0.03 | -0.05 | 0.889 | 0.942 | 133.62 | 20.2 |
| 14.1 | -0.09 | -0.09 | -0.13 | -0.04 | 0.01 | -0.01 | 1.69 | 1.62 | 1.56 | -0.01 | -0.03 | -0.04 | 0.873 | 0.930 | 132.84 | 20.2 |
| 14.2 | -0.08 | -0.10 | -0.12 | -0.02 | 0.01 | 0.01 | 1.63 | 1.58 | 1.51 | -0.02 | -0.03 | -0.05 | 0.860 | 0.916 | 131.78 | 20.0 |
| 14.3 | -0.07 | -0.10 | -0.09 | -0.02 | 0.02 | 0.02 | 1.58 | 1.54 | 1.46 | -0.04 | -0.02 | -0.03 | 0.849 | 0.900 | 130.39 | 19.7 |
| 14.4 | -0.04 | -0.11 | -0.07 | 0.01 | 0.02 | 0.01 | 1.56 | 1.50 | 1.43 | -0.04 | 0.00 | -0.03 | 0.844 | 0.886 | 129.34 | 19.4 |
| 14.5 | -0.06 | -0.13 | -0.05 | 0.01 | 0.01 | 0.03 | 1.56 | 1.45 | 1.41 | -0.02 | 0.00 | -0.04 | 0.835 | 0.881 | 129.52 | 19.4 |
| 14.6 | -0.09 | -0.12 | -0.04 | 0.01 | 0.01 | 0.05 | 1.50 | 1.37 | 1.38 | -0.02 | 0.00 | -0.01 | 0.818 | 0.868 | 128.44 | 19.4 |
| 14.7 | -0.09 | -0.08 | -0.04 | 0.02 | 0.01 | 0.02 | 1.46 | 1.33 | 1.36 | -0.01 | 0.00 | 0.01 | 0.810 | 0.852 | 126.95 | 19.0 |
| 14.8 | -0.11 | -0.07 | -0.03 | 0.01 | 0.01 | 0.01 | 1.40 | 1.32 | 1.31 | 0.00 | 0.01 | 0.00 | 0.798 | 0.841 | 126.21 | 19.0 |
| 14.9 | -0.10 | -0.08 | -0.02 | 0.01 | 0.00 | 0.01 | 1.33 | 1.27 | 1.29 | -0.01 | 0.02 | 0.00 | 0.784 | 0.827 | 124.85 | 18.9 |
| 15.0 | -0.08 | -0.08 | -0.03 | 0.02 | -0.01 | 0.01 | 1.26 | 1.19 | 1.26 | 0.01 | 0.02 | -0.01 | 0.766 | 0.806 | 122.49 | 18.7 |
| 15.1 | -0.04 | -0.02 | -0.03 | -0.01 | -0.02 | 0.02 | 1.20 | 1.14 | 1.19 | 0.01 | 0.01 | -0.01 | 0.757 | 0.778 | 119.01 | 18.0 |
| 15.2 | -0.02 | 0.01 | 0.00 | -0.01 | -0.03 | 0.01 | 1.16 | 1.11 | 1.13 | 0.00 | 0.00 | -0.01 | 0.751 | 0.754 | 116.18 | 17.3 |
| 15.3 | 0.02 | 0.04 | 0.03 | 0.00 | -0.02 | 0.01 | 1.10 | 1.07 | 1.08 | 0.00 | -0.02 | -0.02 | 0.747 | 0.726 | 112.60 | 16.5 |
| 15.4 | 0.07 | 0.06 | 0.08 | 0.01 | -0.01 | 0.01 | 1.06 | 1.04 | 1.04 | 0.01 | -0.02 | -0.04 | 0.748 | 0.700 | 109.32 | 15.6 |
| 15.5 | 0.11 | 0.09 | 0.11 | -0.01 | 0.00 | 0.05 | 1.03 | 0.99 | 1.01 | 0.02 | -0.02 | -0.04 | 0.748 | 0.676 | 106.15 | 14.8 |
| 16.0 | 0.36 | 0.34 | 0.32 | -0.02 | -0.01 | 0.04 | 0.89 | 0.88 | 0.89 | -0.01 | 0.01 | 0.01 | 0.803 | 0.553 | 89.65 | 9.7 |
| 16.5 | 0.65 | 0.64 | 0.59 | -0.02 | -0.03 | 0.05 | 0.83 | 0.79 | 0.81 | -0.01 | 0.00 | 0.03 | 0.908 | 0.446 | 74.62 | 5.4 |
| 17.0 | 1.34 | 1.22 | 1.08 | -0.04 | -0.11 | 0.00 | 0.98 | 1.13 | 1.01 | -0.03 | -0.03 | 0.04 | 1.186 | 0.437 | 75.32 | 4.6 |
| 17.5 | 1.15 | 0.86 | 0.94 | 0.05 | 0.11 | 0.03 | 2.32 | 1.96 | 1.70 | -0.13 | -0.13 | 0.05 | 1.266 | 0.788 | 139.68 | 12.0 |
| 18.0 | 0.09 | 0.44 | 0.58 | 0.02 | 0.07 | 0.00 | 2.16 | 1.77 | 2.10 | -0.07 | 0.02 | 0.03 | 1.098 | 0.915 | 166.98 | 16.3 |
| 18.5 | -0.22 | 0.03 | -0.08 | 0.01 | 0.04 | -0.11 | 1.80 | 2.02 | 2.21 | 0.02 | -0.01 | 0.04 | 0.980 | 1.026 | 192.30 | 21.3 |
| 19.0 | -0.41 | -0.38 | -0.63 | 0.06 | -0.09 | -0.03 | 1.60 | 1.80 | 1.75 | 0.12 | 0.01 | -0.09 | 0.808 | 1.061 | 204.29 | 26.6 |
| 19.5 | -0.71 | -0.75 | -0.70 | -0.02 | 0.04 | 0.00 | 1.20 | 1.16 | 1.12 | -0.02 | -0.04 | 0.02 | 0.568 | 1.020 | 201.67 | 35.1 |
| 20.0 | -0.47 | -0.43 | -0.44 | 0.02 | 0.02 | -0.01 | 0.73 | 0.74 | 0.79 | 0.00 | 0.01 | 0.00 | 0.462 | 0.812 | 164.64 | 33.9 |
| 20.5 | -0.30 | -0.26 | -0.31 | 0.02 | 0.00 | 0.00 | 0.65 | 0.68 | 0.69 | 0.02 | 0.01 | -0.01 | 0.472 | 0.717 | 148.93 | 29.6 |
| 21.0 | -0.22 | -0.19 | -0.21 | -0.01 | 0.00 | 0.00 | 0.59 | 0.64 | 0.62 | 0.01 | 0.01 | 0.00 | 0.473 | 0.654 | 139.30 | 27.2 |
| 21.5 | -0.16 | -0.15 | -0.19 | 0.00 | -0.01 | -0.01 | 0.52 | 0.58 | 0.55 | 0.00 | 0.01 | 0.01 | 0.452 | 0.611 | 133.07 | 27.1 |
| 22.0 | -0.13 | -0.14 | -0.16 | 0.01 | 0.00 | 0.00 | 0.47 | 0.51 | 0.48 | 0.00 | 0.00 | 0.00 | 0.427 | 0.570 | 127.04 | 27.7 |

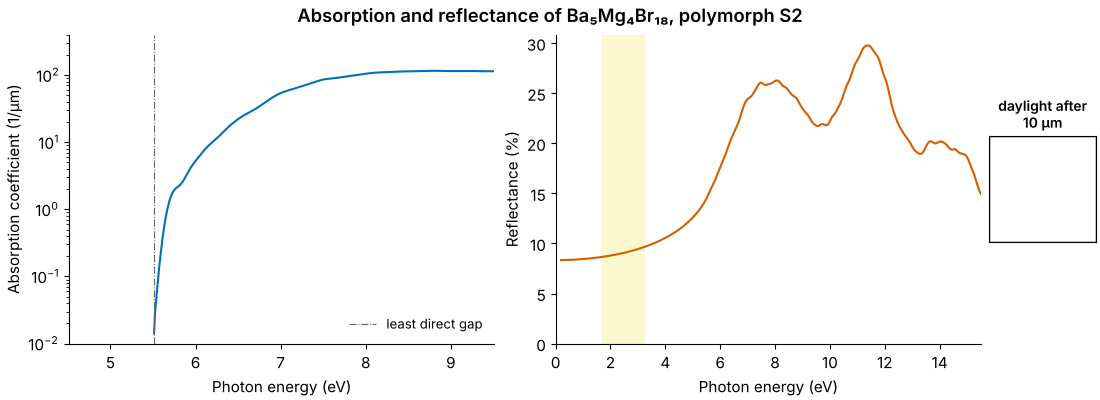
The absorption coefficient of the mean permittivity (left), and the reflectance face on as a mean over polarisations, smoothed by 0.05 eV (middle), moved up by 0.58 eV to HSE06's gap. Yellow marks the visible range. The square is the colour of daylight after 10 µm of the crystal, with no loss to reflection.

Daylight that has passed 10 µm of the crystal has the CIELAB coordinates L* 100, a* 0, b* 0, which is colourless. With no shift it has L* 100, a* 0, b* 0, which is colourless. Daylight and the eye are the CIE's standards, D65 and the observer of 1931.

These are the most prominent peaks of the mean ε₂ between bands below 16 eV, after smoothing by 0.1 eV. The shares are those of the transitions within 0.25 eV of each, by the shells on which they start and end.

| Energy (eV) | ε₂ | Largest shares |
| --- | --- | --- |
| 7.94 | 5.73 | Br p → Ba d 50%, Br p → Br p 16% and Br p → Br d 11% |

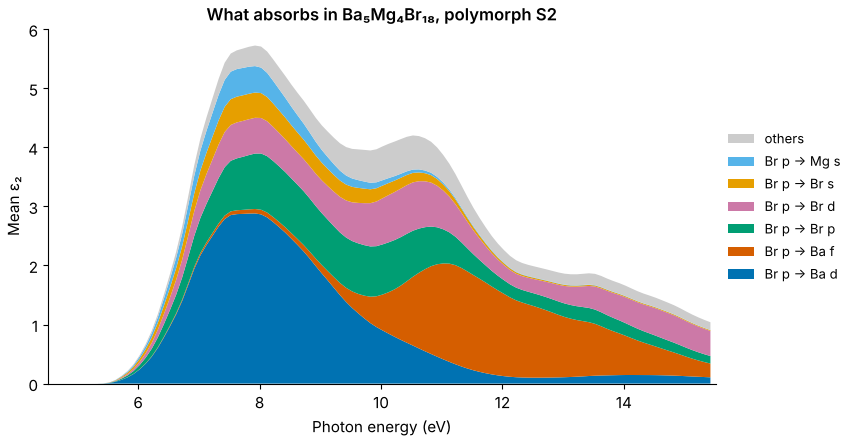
The mean ε₂, moved up by 0.58 eV to HSE06's gap, smoothed by 0.1 eV and split by the shells on which its transitions start and end. The shares are those at the coarser mesh's points, by the states' weights in the atoms' spheres.

#### Energy loss and films

A fast electron loses energy in proportion to −Im(1/ε), which peaks at a plasmon, where ε₁ passes through zero. A peak at which ε₁ stays far from zero comes from transitions between bands, and the main plasmon can lie above the range shown. Local fields, which are left out, move such peaks, and transitions above 30 eV count here only by their static part. The curve is highest near the end of its range, and isn't reliable there, since local fields can damp such a rise strongly and the calculated bands are running out.

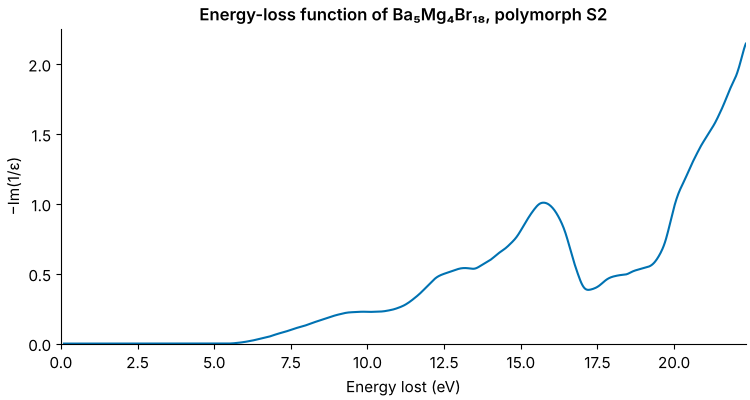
The loss function of the mean permittivity, as fast electrons would see it at small angles, moved up by 0.58 eV to HSE06's gap, smoothed by 0.1 eV.

| Peak (eV) | −Im(1/ε) | ε₁ there | ε₂ there |
| --- | --- | --- | --- |
| 15.74 | 1.01 | 0.22 | 0.94 |

A free-standing film of thickness d passes the share |(1 − r²) e^(iδ) / (1 − r² e^(2iδ))|² of the light, with r = (√ε − 1)/(√ε + 1) and δ = 2π √ε d/λ. The table gives it in %, for the mean permittivity.

| Wavelength (nm) | 50 nm | 200 nm | 1000 nm |
| --- | --- | --- | --- |
| 193 | 22.2 | 1.5 | 0.0 |
| 248 | 87.6 | 63.4 | 97.1 |
| 355 | 67.5 | 89.5 | 86.9 |
| 405 | 68.6 | 92.9 | 74.0 |
| 486 | 72.2 | 69.7 | 75.5 |
| 589 | 77.2 | 82.1 | 80.7 |
| 656 | 80.0 | 94.5 | 72.8 |
| 1064 | 90.4 | 77.9 | 72.3 |
| 1550 | 95.1 | 71.6 | 76.2 |
| 2500 | 98.0 | 80.1 | 72.0 |

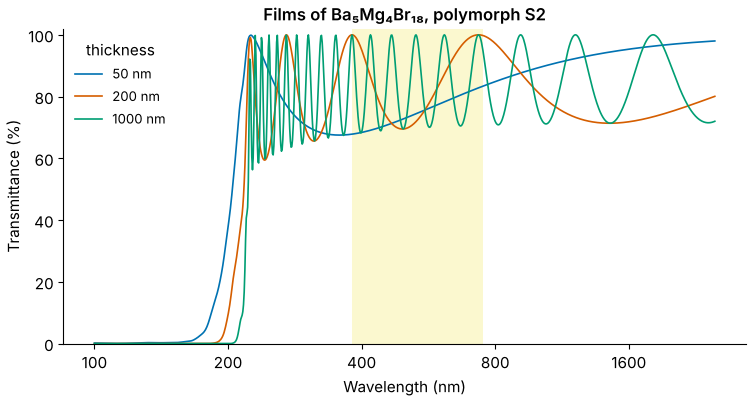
The transmittance of free-standing films of fine grains, with their interference fringes, moved up by 0.58 eV to HSE06's gap. Yellow marks the visible range.

#### Refractive index

Under the gap the principal indices are the roots of the tensor's eigenvalues, and the birefringence is the greatest less the least. The lattice's part, which lowers the index in the infrared, is left out.

| Wavelength (nm) | Least | Middle | Greatest | Mean | Birefringence |
| --- | --- | --- | --- | --- | --- |
| 248 | 2.089 | 2.104 | 2.106 | 2.099 | 0.017 |
| 355 | 1.911 | 1.922 | 1.925 | 1.919 | 0.014 |
| 405 | 1.883 | 1.893 | 1.896 | 1.891 | 0.013 |
| 486 | 1.857 | 1.866 | 1.870 | 1.864 | 0.013 |
| 589 | 1.839 | 1.848 | 1.852 | 1.846 | 0.012 |
| 656 | 1.832 | 1.841 | 1.845 | 1.839 | 0.012 |
| 1064 | 1.815 | 1.824 | 1.827 | 1.822 | 0.012 |
| 1550 | 1.810 | 1.818 | 1.822 | 1.816 | 0.012 |
| 2500 | 1.807 | 1.815 | 1.819 | 1.814 | 0.012 |
| 5000 | 1.806 | 1.814 | 1.817 | 1.812 | 0.012 |

The Abbe number is (n₅₈₉ − 1)/(n₄₈₆ − n₆₅₆) = 0.8464/0.02486 = 34. Infrared phonons and excitons, which are missing, would both lower it.

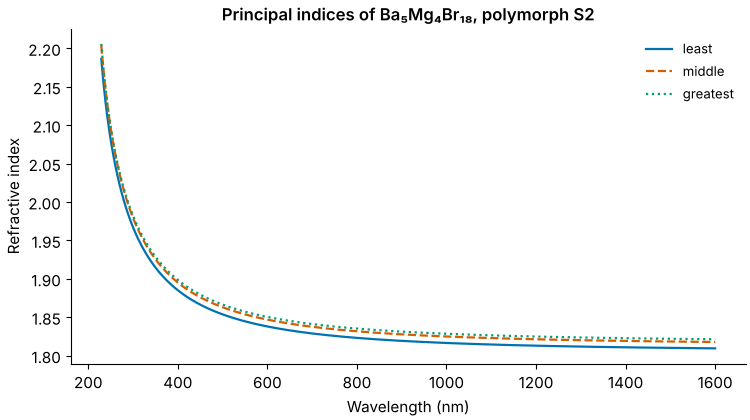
The three principal refractive indices where the crystal doesn't absorb by direct transitions, moved up by 0.58 eV to HSE06's gap. The lattice's part is left out.

Up to 4.13 eV the mean permittivity fits Sellmeier's form n² = 1.6092 + 1.6733 λ²/(λ² − 0.02438), with λ in µm, and misses by 2.2e-04 as a root mean square. From it come the group index, n − λ dn/dλ, and the dispersion of the group velocity, λ³/(2πc²) d²n/dλ². The lattice's part, which turns the dispersion negative in the infrared, is left out.

| Wavelength (nm) | Index | Group index | Dispersion (fs²/mm) |
| --- | --- | --- | --- |
| 355 | 1.919 | 2.179 | 623 |
| 405 | 1.891 | 2.072 | 469 |
| 486 | 1.864 | 1.979 | 337 |
| 589 | 1.846 | 1.920 | 251 |
| 656 | 1.839 | 1.897 | 216 |
| 1064 | 1.822 | 1.843 | 120 |
| 1550 | 1.817 | 1.826 | 80 |
| 2500 | 1.814 | 1.817 | 48 |

#### Excitons

The gap is indirect, so this is the exciton between the two band edges, and not the one that light makes directly. The band structure's run gave the edges' curvatures along x, y and z, as inverse masses in units of the free electron's: 0.021, 0.194, 0.000 for holes and 2.488, 2.583, 1.932 for electrons. Their means are 0.072 and 2.334, so the reduced mass is μ = 1/(0.072 + 2.334) = 0.416. With the electronic permittivity ε = 3.28, the hydrogen model binds an exciton by 13.606 eV × μ/ε² = 525 meV, at a radius of 0.529 Å × ε/μ = 4.2 Å. That radius is under 8 Å, the least at which the model is trusted here, so the number only says that the exciton is tightly bound.

#### Error bars

Each value was found again from the coarser mesh's spectrum, and with the gap raised by its own error bar. Its error bar is the root of the sum of the two changes' squares. That covers the sampling of the Brillouin zone alone, and not along a₃, where both meshes have the same count. The last column has each value with r²SCAN+rVV10's own gap, and so shows how much it hangs on the functional. Neither covers excitons, local fields or the lattice's motion.

|  | Finer mesh | Coarser mesh | Gap raised by its error bar | ± | With no shift |
| --- | --- | --- | --- | --- | --- |
| Mean electronic permittivity after the shift | 3.282 | 3.282 | 3.281 | 0.002 | 3.428 |
| Least principal permittivity | 3.258 | 3.257 | 3.257 | 0.002 | 3.402 |
| Greatest principal permittivity | 3.301 | 3.301 | 3.299 | 0.002 | 3.448 |
| Mean index at 589 nm | 1.8464 | 1.8462 | 1.8458 | 0.0006 | 1.8942 |
| Birefringence at 589 nm without local fields | 0.0125 | 0.0127 | 0.0125 | 0.0002 | 0.0134 |
| Abbe number | 34.0 | 34.1 | 34.1 | 0.1 | 28.8 |
| Energy at which absorption first reaches 1 per µm (eV) | 5.668 | 5.781 | 5.676 | 0.113 | 5.102 |
| Absorption 0.5 eV above the least direct gap (1/µm) | 5.49 | 4.59 | 5.50 | 0.90 | 4.94 |
| Absorption 1 eV above the least direct gap (1/µm) | 22.65 | 24.44 | 22.68 | 1.79 | 20.58 |
| Reflectance at 589 nm (%) | 8.84 | 8.84 | 8.83 | 0.01 | 9.55 |

The error bar of HSE06's gaps is the 0.0075 eV between its two meshes, and covers the mesh alone.

#### Limits

The shift rests on HSE06. Another hybrid can give another gap, which the error bars don't cover.

The exciton's radius is too small for the hydrogen model, so its binding is only a rough size.

Local fields differ between the axes, so they can change the birefringence by far more than its error bar here. A self-consistent response to a field includes them, and this spectrum doesn't.

Gaussians at a few k-points give the absorption just above the edge as separate bumps, and what they spill under the least direct gap is cut from ε₂ but kept in ε₁. So the onset and any thin film's efficiency are rough.



Further known sources of error: the limited number of empty bands.

## Carrier masses of Ba5Mg4Br18 (S2)

The bands are VASP's, in r²SCAN, with a Hubbard U where the polymorph has one.

The values are those of state S2, which stands for the polymorph.

### The bands

The cell, in Å, is the one relaxed in r²SCAN+rVV10, with 54 atoms. Tensors below are in its Cartesian frame, directions in square brackets are the nearest short multiples of its vectors, within 8°, and k-points are fractions of its reciprocal vectors.

```
    6.8413     0.0000    -0.0006
   -0.0707     8.0788     0.0052
   -0.4294    -2.5956    31.7009
```

The density was found in r²SCAN without spin–orbit coupling, in VASP, with plane waves to 500 eV on a 4×3×2 mesh. rVV10, which serves the forces, is left out.

VASP printed these iterations, with the energy, its change and the residuals:

```
       N       E                     dE             d eps       ncg     rms          rms(c)
DAV:   1    -0.904175467143E+03   -0.90418E+03   -0.11323E+01  7440   0.824E+00    0.212E+00
DAV:   2    -0.904189838151E+03   -0.14371E-01   -0.80761E-01 11550   0.359E+00    0.141E+00
DAV:   3    -0.904126830517E+03    0.63008E-01   -0.24033E-01  9270   0.881E-01    0.395E-01
DAV:   4    -0.904130265446E+03   -0.34349E-02   -0.42336E-02  9480   0.411E-01    0.273E-01
DAV:   5    -0.904129759860E+03    0.50559E-03   -0.39653E-03  9630   0.148E-01    0.129E-01
DAV:   6    -0.904129892728E+03   -0.13287E-03   -0.91241E-04  8400   0.785E-02    0.431E-02
DAV:   7    -0.904129887609E+03    0.51192E-05   -0.37916E-04  7500   0.410E-02    0.190E-02
DAV:   8    -0.904129900120E+03   -0.12511E-04   -0.54553E-05  5115   0.320E-02    0.123E-02
DAV:   9    -0.904129898308E+03    0.18111E-05   -0.23708E-05  4785   0.347E-02
   1 F= -.90412990E+03 E0= -.90412990E+03  d E =-.158006E-19
```

Transport needs the bands' slopes within a few kT of each edge, which a uniform mesh smooths over where a valley is narrow. So the levels were found on a 6×6×2 mesh, and its spacing was then halved, up to three times, wherever a band bends sharply near an edge. That gave 55 distinct k-points, 40 of them on the uniform mesh. 54 valence and 22 conduction bands come within 1.2 eV of the edges, and BoltzTraP2 fitted each by a Fourier series that reaches 117 Å in real space. The density, the levels and the fit took 4812 s on 60 CPUs (AMD EPYC).

These are the levels in eV that VASP returned at those k-points, beginning with the nearest to either edge. V1 is the highest valence level and C1 the lowest conduction level.

| k | V3 | V2 | V1 | C1 | C2 | C3 |
| --- | --- | --- | --- | --- | --- | --- |
| (0.5, 0.5, 0.5) | 0.0760 | 0.1130 | 0.2330 | 5.5955 | 5.6336 | 5.7529 |
| (0, 0, 0) | 0.1352 | 0.1758 | 0.2126 | 5.2508 | 5.5281 | 5.6155 |
| (0.5, 0.5, 0) | 0.0761 | 0.1131 | 0.2329 | 5.5955 | 5.6336 | 5.7520 |
| (0.333, 0.5, 0.5) | 0.0956 | 0.1317 | 0.2306 | 5.6354 | 5.6714 | 5.7359 |
| (0.333, 0.5, 0) | 0.0914 | 0.1330 | 0.2305 | 5.6354 | 5.6713 | 5.7362 |
| (0.167, 0.5, 0.5) | 0.1285 | 0.1485 | 0.2241 | 5.6369 | 5.7053 | 5.8142 |
| (0.167, 0.5, 0) | 0.1190 | 0.1512 | 0.2240 | 5.6369 | 5.7047 | 5.8187 |
| (0, 0.5, 0) | 0.1289 | 0.1510 | 0.2212 | 5.6261 | 5.7199 | 5.8483 |
| (0, 0.5, 0.5) | 0.1308 | 0.1560 | 0.2203 | 5.6258 | 5.7196 | 5.8504 |
| (0.333, −0.333, 0) | 0.0705 | 0.1174 | 0.2185 | 5.5677 | 5.6269 | 5.6888 |
| (0.333, −0.333, 0.5) | 0.0691 | 0.1175 | 0.2185 | 5.5674 | 5.6273 | 5.6892 |
| (0.5, 0.333, 0) | 0.0682 | 0.1030 | 0.2151 | 5.5372 | 5.6072 | 5.6559 |
| (0.5, 0.333, 0.5) | 0.0644 | 0.1033 | 0.2151 | 5.5372 | 5.6067 | 5.6566 |
| (0, 0, 0.25) | 0.1345 | 0.1692 | 0.2122 | 5.2698 | 5.4823 | 5.5992 |
| (0.167, 0.333, 0.5) | 0.1241 | 0.1516 | 0.2129 | 5.5662 | 5.6751 | 5.7603 |
| (0.167, 0.333, 0) | 0.1229 | 0.1532 | 0.2124 | 5.5659 | 5.6742 | 5.7652 |
| (0, 0, 0.5) | 0.1336 | 0.1617 | 0.2119 | 5.2977 | 5.4299 | 5.5944 |
| (0, 0.333, 0) | 0.1319 | 0.1565 | 0.2117 | 5.5819 | 5.6912 | 5.8225 |
| (0, 0.333, 0.5) | 0.1340 | 0.1584 | 0.2114 | 5.5820 | 5.6927 | 5.8234 |
| (0, 0.083, 0) | 0.1340 | 0.1738 | 0.2101 | 5.2912 | 5.5466 | 5.6396 |
| (0, 0.083, −0.25) | 0.1404 | 0.1701 | 0.2099 | 5.3058 | 5.5156 | 5.6234 |
| (0, 0.083, 0.25) | 0.1331 | 0.1679 | 0.2097 | 5.3110 | 5.5095 | 5.6163 |
| (0, 0.083, 0.5) | 0.1418 | 0.1628 | 0.2095 | 5.3323 | 5.4700 | 5.6121 |
| (0.167, −0.333, 0) | 0.1020 | 0.1396 | 0.2094 | 5.6008 | 5.6809 | 5.7740 |
| (0.167, −0.333, 0.5) | 0.1021 | 0.1397 | 0.2092 | 5.6004 | 5.6814 | 5.7716 |
| (0.333, 0.333, 0.5) | 0.0884 | 0.1346 | 0.2084 | 5.5690 | 5.6151 | 5.6926 |
| (0.333, 0.333, 0) | 0.0920 | 0.1342 | 0.2083 | 5.5692 | 5.6143 | 5.6929 |
| (0, 0.167, 0) | 0.1364 | 0.1703 | 0.2046 | 5.3983 | 5.5915 | 5.6968 |
| (0, 0.167, 0.5) | 0.1433 | 0.1688 | 0.2044 | 5.4225 | 5.5720 | 5.6617 |
| (0.083, 0.083, 0.25) | 0.1162 | 0.1647 | 0.2029 | 5.3529 | 5.5361 | 5.6249 |
| (0.083, 0, 0.5) | 0.1094 | 0.1594 | 0.2019 | 5.3413 | 5.4806 | 5.5828 |
| (0.083, 0, 0.25) | 0.1059 | 0.1674 | 0.2018 | 5.3201 | 5.5097 | 5.5972 |
| (0.083, 0.083, −0.25) | 0.1343 | 0.1592 | 0.2010 | 5.3482 | 5.5379 | 5.6404 |
| (0.083, 0, −0.25) | 0.1314 | 0.1570 | 0.1998 | 5.3193 | 5.5089 | 5.6088 |
| (0.083, 0, 0) | 0.1226 | 0.1685 | 0.1992 | 5.3037 | 5.5256 | 5.6409 |
| (0.083, −0.083, 0.5) | 0.1102 | 0.1609 | 0.1980 | 5.3766 | 5.5130 | 5.6005 |
| (0.083, −0.083, 0.25) | 0.1101 | 0.1682 | 0.1973 | 5.3556 | 5.5336 | 5.6203 |
| (0.083, −0.083, −0.25) | 0.1259 | 0.1585 | 0.1959 | 5.3595 | 5.5297 | 5.6266 |
| (0.083, −0.083, 0) | 0.1222 | 0.1684 | 0.1947 | 5.3431 | 5.5414 | 5.6516 |
| (0.167, 0.167, 0) | 0.1233 | 0.1406 | 0.1910 | 5.4689 | 5.6313 | 5.6665 |
| (0.167, 0.167, 0.5) | 0.1241 | 0.1387 | 0.1908 | 5.4708 | 5.6369 | 5.6684 |
| (0.167, −0.167, 0.5) | 0.0864 | 0.1393 | 0.1879 | 5.4922 | 5.5802 | 5.6772 |
| (0.167, −0.167, 0) | 0.1030 | 0.1406 | 0.1868 | 5.4905 | 5.5749 | 5.6668 |
| (0.333, −0.167, 0.5) | 0.0698 | 0.1113 | 0.1866 | 5.4227 | 5.5066 | 5.6610 |
| (0.333, −0.167, 0) | 0.0627 | 0.1143 | 0.1862 | 5.4232 | 5.5064 | 5.6622 |
| (0.167, 0, 0.5) | 0.1011 | 0.1366 | 0.1859 | 5.4184 | 5.5245 | 5.6261 |
| (0.167, 0, 0) | 0.0995 | 0.1416 | 0.1841 | 5.4097 | 5.5127 | 5.6243 |
| (0.5, 0.167, 0.5) | 0.0758 | 0.1093 | 0.1757 | 5.3943 | 5.4699 | 5.6651 |
| (0.5, 0.167, 0) | 0.0712 | 0.1119 | 0.1753 | 5.3949 | 5.4698 | 5.6633 |
| (0.5, 0, 0.5) | 0.0764 | 0.1235 | 0.1507 | 5.3120 | 5.4271 | 5.6803 |
| (0.5, 0, 0) | 0.0802 | 0.1251 | 0.1491 | 5.3127 | 5.4268 | 5.6774 |
| (0.333, 0.167, 0.5) | 0.0858 | 0.1359 | 0.1669 | 5.4334 | 5.5221 | 5.6258 |
| (0.333, 0.167, 0) | 0.0860 | 0.1364 | 0.1667 | 5.4339 | 5.5222 | 5.6225 |
| (0.333, 0, 0.5) | 0.0818 | 0.1210 | 0.1619 | 5.3541 | 5.4677 | 5.6399 |
| (0.333, 0, 0) | 0.0886 | 0.1196 | 0.1614 | 5.3546 | 5.4675 | 5.6382 |

BoltzTraP2 returned 0.2330 eV for the valence band's top and 5.2508 eV for the conduction band's bottom. Their difference is a gap of 5.018 eV, against 4.935 eV in the run that relaxed the cell, which had rVV10 and other settings. A semilocal gap is too narrow, and a hybrid functional widens it by mixing in exact exchange. In separate runs in our DFT code, the dielectric-dependent hybrid of r²SCAN made this state's gap 1.941 eV wider than r²SCAN did, so for transport the two sides were moved that much further apart. That matters only for carriers that heat excites across it, and leaves the masses as they are.

A series can swing between its points, so 40 further k-points beside the edges were calculated and kept out of the fit:

| k | V1 calculated | V1 fitted | C1 calculated | C1 fitted |
| --- | --- | --- | --- | --- |
| (0.005, −0.012, −0.022) | 0.2124 | 0.2124 | 5.2521 | 5.2519 |
| (−0.026, −0.009, 0.056) | 0.2107 | 0.2108 | 5.2576 | 5.2572 |
| (−0.016, 0.032, −0.141) | 0.2116 | 0.2113 | 5.2648 | 5.2641 |
| (−0.068, 0.059, 0.114) | 0.1996 | 0.1994 | 5.3121 | 5.3121 |
| (0.005, −0.012, 0.478) | 0.2118 | 0.2118 | 5.2982 | 5.2982 |
| (−0.026, −0.009, −0.444) | 0.2110 | 0.2110 | 5.3006 | 5.3001 |
| (−0.016, 0.032, 0.359) | 0.2107 | 0.2107 | 5.2943 | 5.2947 |
| (−0.068, 0.059, −0.387) | 0.2028 | 0.2025 | 5.3388 | 5.3399 |
| (0.171, 0.488, −0.022) | 0.2242 | 0.2243 | 5.6342 | 5.6354 |
| (0.14, 0.491, 0.056) | 0.2235 | 0.2232 | 5.6324 | 5.6329 |
| (0.15, −0.468, −0.141) | 0.2221 | 0.2224 | 5.6397 | 5.6375 |
| (0.099, −0.441, 0.114) | 0.2193 | 0.2195 | 5.6313 | 5.6310 |
| (0.338, −0.012, 0.478) | 0.1626 | 0.1624 | 5.3516 | 5.3506 |
| (0.307, −0.009, −0.444) | 0.1652 | 0.1656 | 5.3676 | 5.3738 |
| (0.317, 0.032, 0.359) | 0.1621 | 0.1616 | 5.3666 | 5.3706 |
| (0.265, 0.059, −0.387) | 0.1681 | 0.1682 | 5.4026 | 5.4148 |
| (0.338, 0.488, −0.022) | 0.2302 | 0.2303 | 5.6324 | 5.6339 |
| (0.307, 0.491, 0.056) | 0.2293 | 0.2294 | 5.6390 | 5.6395 |
| (0.317, −0.468, −0.141) | 0.2301 | 0.2300 | 5.6400 | 5.6364 |
| (0.265, −0.441, 0.114) | 0.2268 | 0.2266 | 5.6425 | 5.6381 |
| (0.338, 0.488, 0.478) | 0.2303 | 0.2304 | 5.6323 | 5.6339 |
| (0.307, 0.491, −0.444) | 0.2294 | 0.2295 | 5.6391 | 5.6395 |
| (0.317, −0.468, 0.359) | 0.2302 | 0.2301 | 5.6399 | 5.6364 |
| (0.265, −0.441, −0.387) | 0.2268 | 0.2266 | 5.6424 | 5.6381 |
| (−0.495, −0.012, −0.022) | 0.1492 | 0.1493 | 5.3132 | 5.3132 |
| (0.474, −0.009, 0.056) | 0.1501 | 0.1499 | 5.3138 | 5.3130 |
| (0.484, 0.032, −0.141) | 0.1501 | 0.1503 | 5.3164 | 5.3163 |
| (0.432, 0.059, 0.114) | 0.1512 | 0.1523 | 5.3318 | 5.3299 |
| (−0.495, −0.012, 0.478) | 0.1508 | 0.1508 | 5.3125 | 5.3125 |
| (0.474, −0.009, −0.444) | 0.1514 | 0.1512 | 5.3132 | 5.3124 |
| (0.484, 0.032, 0.359) | 0.1512 | 0.1513 | 5.3159 | 5.3159 |
| (0.432, 0.059, −0.387) | 0.1516 | 0.1528 | 5.3313 | 5.3295 |
| (−0.495, 0.488, −0.022) | 0.2328 | 0.2328 | 5.5953 | 5.5953 |
| (0.474, 0.491, 0.056) | 0.2328 | 0.2327 | 5.5961 | 5.5972 |
| (0.484, −0.468, −0.141) | 0.2323 | 0.2324 | 5.5942 | 5.5940 |
| (0.432, −0.441, 0.114) | 0.2313 | 0.2314 | 5.6000 | 5.5973 |
| (−0.495, 0.488, 0.478) | 0.2329 | 0.2329 | 5.5953 | 5.5953 |
| (0.474, 0.491, −0.444) | 0.2328 | 0.2328 | 5.5961 | 5.5972 |
| (0.484, −0.468, 0.359) | 0.2324 | 0.2324 | 5.5942 | 5.5940 |
| (0.432, −0.441, −0.387) | 0.2313 | 0.2314 | 5.6000 | 5.5973 |

Over all the bands, weighted by how near each level is to its edge, the root mean square miss is 1.7 meV. The series doesn't overshoot the calculated edges.

### Valleys and band edges

A valley is a minimum of a band's distance from the gap. Minima with a barrier of under 15 meV between them count as one valley, which is placed at a point of symmetry if it holds one, and its depth is that of its lowest point. These lie within 0.3 eV of their edge. Copies are those that symmetry makes, less any that are joined in that way, and more copies or bands hold more carriers at the same energy.

| Carriers | k | Depth (eV) | Copies | Bands |
| --- | --- | --- | --- | --- |
| holes | (0.5, 0.5, 0.5) | 0.000 | 1 | 1 |
| holes | (0, 0, 0) | 0.057 | 1 | 1 |
| holes | (0, 0, 0) | 0.087 | 1 | 1 |
| holes | (0, 0.5, 0) | 0.112 | 1 | 1 |
| holes | (0, 0.5, 0.5) | 0.134 | 1 | 1 |
| holes | (0, 0.5, 0) | 0.167 | 1 | 1 |
| holes | (0, 0.5, 0.5) | 0.227 | 1 | 1 |
| holes | (0, 0.5, 0.5) | 0.242 | 1 | 1 |
| holes | (0, 0.5, 0.5) | 0.258 | 1 | 1 |
| electrons | (0, 0, 0) | 0.000 | 1 | 1 |
| electrons | (0.5, 0, 0.5) | 0.061 | 1 | 1 |
| electrons | (0.5, 0, 0) | 0.176 | 1 | 1 |
| electrons | (0, 0, 0.5) | 0.179 | 1 | 1 |

The highest valence band is 0.08 eV wide among the calculated points, and the lowest conduction band 0.39 eV.

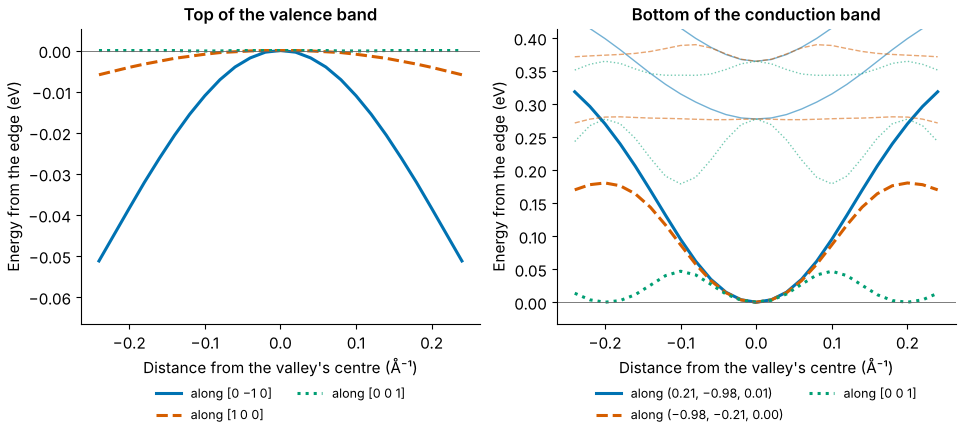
The interpolated bands of Ba5Mg4Br18 (S2) near each edge, in r²SCAN, along the three principal axes of that side's conductivity. Thick lines are the band at the edge, and thin ones any of the next three that come into view. The two panels have their own scales.

The band at the holes' edge, in eV from that edge, through k = (0.5, 0.5, 0.5):

| Distance (Å⁻¹) | Along [0 −1 0] | Along [1 0 0] | Along [0 0 1] |
| --- | --- | --- | --- |
| −0.24 | −0.0512 | −0.0059 | 0.0000 |
| −0.22 | −0.0448 | −0.0050 | 0.0000 |
| −0.20 | −0.0384 | −0.0041 | 0.0000 |
| −0.18 | −0.0321 | −0.0033 | 0.0000 |
| −0.16 | −0.0262 | −0.0026 | 0.0000 |
| −0.14 | −0.0206 | −0.0019 | 0.0000 |
| −0.12 | −0.0155 | −0.0014 | −0.0001 |
| −0.10 | −0.0110 | −0.0009 | −0.0001 |
| −0.08 | −0.0071 | −0.0005 | −0.0001 |
| −0.06 | −0.0040 | −0.0003 | 0.0000 |
| −0.04 | −0.0018 | −0.0001 | 0.0000 |
| −0.02 | −0.0004 | 0.0000 | 0.0000 |
| 0.00 | 0.0000 | 0.0000 | 0.0000 |
| 0.02 | −0.0004 | 0.0000 | 0.0000 |
| 0.04 | −0.0018 | −0.0001 | 0.0000 |
| 0.06 | −0.0040 | −0.0003 | 0.0000 |
| 0.08 | −0.0071 | −0.0005 | −0.0001 |
| 0.10 | −0.0110 | −0.0009 | −0.0001 |
| 0.12 | −0.0155 | −0.0014 | −0.0001 |
| 0.14 | −0.0206 | −0.0019 | 0.0000 |
| 0.16 | −0.0262 | −0.0026 | 0.0000 |
| 0.18 | −0.0321 | −0.0033 | 0.0000 |
| 0.20 | −0.0384 | −0.0041 | 0.0000 |
| 0.22 | −0.0448 | −0.0050 | 0.0000 |
| 0.24 | −0.0512 | −0.0059 | 0.0000 |

Its rise is its mean move away from the gap at ±0.04 Å⁻¹, and a parabola has m/mₑ = 3.81 eV Å² × k² over that rise. These masses are the fitted series' at this one point, and the next section's average over all the warm carriers.

| Along | Rise (meV) | Mass (mₑ) |
| --- | --- | --- |
| [0 −1 0] | 1.80 | 3.4 |
| [1 0 0] | 0.10 | flat |
| [0 0 1] | 0.00 | flat |

The band at the electrons' edge, in eV from that edge, through k = (0, 0, 0):

| Distance (Å⁻¹) | Along (0.21, −0.98, 0.01) | Along (−0.98, −0.21, 0.00) | Along [0 0 1] |
| --- | --- | --- | --- |
| −0.24 | 0.3185 | 0.1701 | 0.0136 |
| −0.22 | 0.2963 | 0.1779 | 0.0036 |
| −0.20 | 0.2700 | 0.1805 | 0.0000 |
| −0.18 | 0.2397 | 0.1763 | 0.0025 |
| −0.16 | 0.2060 | 0.1641 | 0.0114 |
| −0.14 | 0.1694 | 0.1438 | 0.0257 |
| −0.12 | 0.1318 | 0.1169 | 0.0402 |
| −0.10 | 0.0952 | 0.0868 | 0.0469 |
| −0.08 | 0.0620 | 0.0575 | 0.0413 |
| −0.06 | 0.0347 | 0.0326 | 0.0271 |
| −0.04 | 0.0151 | 0.0143 | 0.0124 |
| −0.02 | 0.0037 | 0.0035 | 0.0030 |
| 0.00 | 0.0000 | 0.0000 | 0.0000 |
| 0.02 | 0.0037 | 0.0035 | 0.0030 |
| 0.04 | 0.0151 | 0.0143 | 0.0124 |
| 0.06 | 0.0347 | 0.0326 | 0.0271 |
| 0.08 | 0.0620 | 0.0575 | 0.0413 |
| 0.10 | 0.0952 | 0.0868 | 0.0469 |
| 0.12 | 0.1318 | 0.1169 | 0.0402 |
| 0.14 | 0.1694 | 0.1438 | 0.0257 |
| 0.16 | 0.2060 | 0.1641 | 0.0114 |
| 0.18 | 0.2397 | 0.1763 | 0.0025 |
| 0.20 | 0.2700 | 0.1805 | 0.0000 |
| 0.22 | 0.2963 | 0.1779 | 0.0036 |
| 0.24 | 0.3185 | 0.1701 | 0.0136 |

Its rises and masses are found in the same way.

| Along | Rise (meV) | Mass (mₑ) |
| --- | --- | --- |
| (0.21, −0.98, 0.01) | 15.10 | 0.40 |
| (−0.98, −0.21, 0.00) | 14.30 | 0.43 |
| [0 0 1] | 12.40 | 0.49 |

### Effective masses

The mass that counts for conduction averages over every valley and band that the carriers occupy. With one time τ between collisions, σ = ne²τ/m, so the calculated σ/τ and n give the tensor 1/m without any knowledge of τ.

For holes at 300 K, BoltzTraP2 returned these densities and conductivities, with σ/τ in 10¹⁶ S/(m s):

| Fermi level into the band (eV) | Holes per cm³ | xx | xy | xz | yy | yz | zz |
| --- | --- | --- | --- | --- | --- | --- | --- |
| −0.270 | 1.37×10¹⁶ | 0.0013 | 0.0000 | 0.0000 | 0.0042 | 0.0000 | 0.0001 |
| −0.250 | 2.98×10¹⁶ | 0.0029 | 0.0000 | 0.0000 | 0.0092 | 0.0000 | 0.0002 |
| −0.230 | 6.45×10¹⁶ | 0.0063 | 0.0000 | −0.0001 | 0.0199 | 0.0000 | 0.0004 |
| −0.210 | 1.40×10¹⁷ | 0.0136 | 0.0000 | −0.0001 | 0.0431 | 0.0001 | 0.0009 |
| −0.190 | 3.03×10¹⁷ | 0.0295 | 0.0000 | −0.0003 | 0.0934 | 0.0002 | 0.0020 |
| −0.170 | 6.57×10¹⁷ | 0.0639 | 0.0000 | −0.0006 | 0.2024 | 0.0004 | 0.0044 |
| −0.150 | 1.42×10¹⁸ | 0.1383 | −0.0001 | −0.0014 | 0.4382 | 0.0008 | 0.0095 |
| −0.130 | 3.08×10¹⁸ | 0.2995 | −0.0002 | −0.0030 | 0.9471 | 0.0017 | 0.0205 |
| −0.110 | 6.65×10¹⁸ | 0.6472 | −0.0003 | −0.0065 | 2.0403 | 0.0038 | 0.0445 |
| −0.090 | 1.43×10¹⁹ | 1.3938 | −0.0005 | −0.0140 | 4.3639 | 0.0081 | 0.0962 |
| −0.070 | 3.05×10¹⁹ | 2.9802 | −0.0002 | −0.0302 | 9.1940 | 0.0173 | 0.2075 |
| −0.050 | 6.37×10¹⁹ | 6.2789 | 0.0046 | −0.0644 | 18.7825 | 0.0366 | 0.4455 |

Between those rows, the 1.0×10¹⁷ holes per cm³ of a net doping of 10¹⁷ have this σ/τ, in the same unit:

```
    0.009724    -0.000006    -0.000097
   -0.000006     0.030840     0.000056
   -0.000097     0.000056     0.000666
```

Dividing by ne²/mₑ = 0.2818, also in that unit, gives 1/m in 1/mₑ:

```
    0.03451    -0.00002    -0.00035
   -0.00002     0.10944     0.00020
   -0.00035     0.00020     0.00236
```

Its principal masses are 9.1 along [0 1 0], 29 along [1 0 0] and over 30 along [0 0 1]. The conductivity mass of grains side by side is their harmonic mean, 20.5 mₑ. The Fermi level lies 0.219 eV from the edge, inside the gap, where one parabolic band of free electrons would hold 5.32×10¹⁵ per cm³. The density-of-states mass is therefore (1.00×10¹⁷/5.32×10¹⁵)^(2/3) = 7.07 mₑ.

With four different tenths of the k-points left out of the fit, though never the two at the edges, the conductivity mass is 20.57, 20.57, 20.62 and 20.56. Its largest change, 0.12 mₑ, is taken as the error from the sampling.

For electrons at 300 K, BoltzTraP2 returned these densities and conductivities, with σ/τ in 10¹⁶ S/(m s):

| Fermi level into the band (eV) | Electrons per cm³ | xx | xy | xz | yy | yz | zz |
| --- | --- | --- | --- | --- | --- | --- | --- |
| −0.180 | 1.16×10¹⁶ | 0.0491 | −0.0031 | −0.0001 | 0.0629 | −0.0003 | 0.0203 |
| −0.160 | 2.51×10¹⁶ | 0.1065 | −0.0067 | −0.0002 | 0.1363 | −0.0006 | 0.0439 |
| −0.140 | 5.45×10¹⁶ | 0.2306 | −0.0145 | −0.0004 | 0.2953 | −0.0012 | 0.0950 |
| −0.120 | 1.18×10¹⁷ | 0.4991 | −0.0314 | −0.0008 | 0.6392 | −0.0026 | 0.2053 |
| −0.100 | 2.55×10¹⁷ | 1.0777 | −0.0679 | −0.0016 | 1.3811 | −0.0056 | 0.4423 |
| −0.080 | 5.49×10¹⁷ | 2.3172 | −0.1466 | −0.0035 | 2.9732 | −0.0121 | 0.9457 |
| −0.060 | 1.18×10¹⁸ | 4.9379 | −0.3147 | −0.0073 | 6.3524 | −0.0256 | 1.9918 |
| −0.040 | 2.49×10¹⁸ | 10.3357 | −0.6687 | −0.0144 | 13.3677 | −0.0529 | 4.0689 |
| −0.020 | 5.16×10¹⁸ | 20.9295 | −1.3932 | −0.0264 | 27.3557 | −0.1042 | 7.8506 |
| 0.000 | 1.03×10¹⁹ | 40.1641 | −2.8039 | −0.0426 | 53.5046 | −0.1884 | 13.7762 |
| +0.020 | 1.95×10¹⁹ | 71.6152 | −5.3487 | −0.0587 | 98.3651 | −0.2980 | 21.1576 |
| +0.040 | 3.49×10¹⁹ | 117.3560 | −9.4807 | −0.0699 | 168.2030 | −0.3951 | 27.8501 |
| +0.060 | 5.83×10¹⁹ | 176.3840 | −15.3269 | −0.0765 | 266.1560 | −0.4315 | 31.6675 |
| +0.080 | 9.06×10¹⁹ | 243.3960 | −22.3232 | −0.0848 | 388.9350 | −0.3941 | 32.1255 |

Between those rows, the 1.0×10¹⁷ electrons per cm³ of a net doping of 10¹⁷ have this σ/τ, in the same unit:

```
    0.4234    -0.0266    -0.0007
   -0.0266     0.5422    -0.0022
   -0.0007    -0.0022     0.1742
```

Dividing by ne²/mₑ = 0.2818, also in that unit, gives 1/m in 1/mₑ:

```
    1.502    -0.094    -0.002
   -0.094     1.924    -0.008
   -0.002    -0.008     0.618
```

Its principal masses are 0.51 along (−0.21, 0.98, −0.01), 0.67 along (0.98, 0.21, 0.00) and 1.6 along [0 0 1]. The conductivity mass of grains side by side is their harmonic mean, 0.742 mₑ. The Fermi level lies 0.124 eV from the edge, inside the gap, where one parabolic band of free electrons would hold 2.05×10¹⁷ per cm³. The density-of-states mass is therefore (1.00×10¹⁷/2.05×10¹⁷)^(2/3) = 0.621 mₑ.

With four different tenths of the k-points left out of the fit, though never the two at the edges, the conductivity mass is 0.7510, 0.7567, 0.7447 and 0.7404. Its largest change, 0.015 mₑ, is taken as the error from the sampling. BoltzTraP2's four fits and sums, for both carriers, took 22 s on 4 CPUs (AMD EPYC).

Hotter carriers reach further from the edge, where a band is no longer a parabola and other valleys begin:

| Carriers | T (K) | Lightest | Middle | Heaviest | Conductivity mass | Density-of-states mass |
| --- | --- | --- | --- | --- | --- | --- |
| holes | 300 | 9.14 | 29.0 | over 30 | 20.5 | 7.07 |
| holes | 600 | 20.3 | 24.3 | over 30 | over 30 | 6.02 |
| holes | 900 | 24.1 | over 30 | over 30 | over 30 | 5.64 |
| electrons | 300 | 0.514 | 0.675 | 1.62 | 0.742 | 0.621 |
| electrons | 600 | 0.743 | 1.29 | 5.66 | 1.30 | 0.862 |
| electrons | 900 | 1.05 | 2.24 | 12.2 | 2.03 | 1.05 |

### The undoped crystal

A band holds carriers as N = 2(m kT/2πħ²)^(3/2) levels at its edge would, with m the density-of-states mass above. Heat then excites nᵢ = √(N_c N_v) exp(−E_g/2kT) of each kind. The gap is 5.018 + 1.941 = 6.959 eV, with the correction from the dielectric-dependent hybrid of r²SCAN, and is kept at its value for atoms at rest. Hybrids differ in how much exact exchange they mix in, and so in the gap. In the calculation of this polymorph's optics, HSE06 widens it by 5.500 − 4.925 = 0.575 eV. That would multiply nᵢ at 300 K by exp((1.941 − 0.575) eV/2kT), which is about 3.0×10¹¹, and shows how uncertain nᵢ is.

| T (K) | N_c (per cm³) | N_v (per cm³) | E_g/2kT | nᵢ (per cm³) | Fermi level above the valence top (eV) |
| --- | --- | --- | --- | --- | --- |
| 300 | 1.23×10¹⁹ | 4.71×10²⁰ | 134.59 | 2.69×10⁻³⁹ | 3.527 |
| 600 | 5.68×10¹⁹ | 1.05×10²¹ | 67.29 | 1.45×10⁻⁹ | 3.555 |
| 900 | 1.40×10²⁰ | 1.75×10²¹ | 44.86 | 16.2 | 3.577 |

### The Hall effect

With one kind of carrier alone, a Hall measurement gives n/r in place of the carriers' density n. With one time between collisions, the factor r is 1 for a single parabolic band, and departs from it where bands are warped or where light and heavy carriers conduct together. The sums were taken on a mesh of 75×63×15. For each carrier, S is the sum of v²(−∂f/∂E) along an axis, in 1/mₑ, and A is that of the slopes times the band's curvature in the plane of two axes, in 1/mₑ². For a field along axis 3, r₃ = A₁₂/(S₁S₂), and likewise for the others. None is given where the carriers would have to move along an axis with a mass over 3, since they would hop. A time that changes with energy would raise r. The fit and these sums took 18 s on 16 CPUs (AMD EPYC).

For electrons, axes 1, 2 and 3 lie along (0.21, −0.98, 0.01), (−0.98, −0.21, 0.00) and [0 0 1].

| T (K) | Per cm³ | S₁ | S₂ | S₃ | A₂₃ | A₁₃ | A₁₂ | r₁ | r₂ | r₃ |
| --- | --- | --- | --- | --- | --- | --- | --- | --- | --- | --- |
| 300 | 10¹⁷ | 1.945 | 1.483 | 0.6180 | 1.454 | 1.567 | 3.338 | 1.59 | 1.30 | 1.16 |
| 300 | 10¹⁹ | 1.867 | 1.369 | 0.4783 | 1.119 | 1.213 | 3.001 | 1.71 | 1.36 | 1.17 |
| 300 | 10²⁰ | 1.509 | 0.9138 | 0.1130 | 0.2506 | 0.2824 | 1.677 | 2.43 | 1.66 | 1.22 |
| 600 | 10¹⁷ | 1.341 | 0.7820 | 0.1765 | 0.3984 | 0.4424 | 1.487 | 2.89 | 1.87 | 1.42 |
| 600 | 10¹⁹ | 1.319 | 0.7566 | 0.1611 | 0.3616 | 0.4032 | 1.420 | 2.97 | 1.90 | 1.43 |
| 600 | 10²⁰ | 1.160 | 0.5858 | 0.08595 | 0.1815 | 0.2110 | 0.9931 | 3.61 | 2.12 | 1.47 |
| 900 | 10¹⁷ | 0.9428 | 0.4553 | 0.08214 | 0.1717 | 0.2001 | 0.7578 | 4.59 | 2.58 | 1.78 |
| 900 | 10¹⁹ | 0.9328 | 0.4462 | 0.07890 | 0.1640 | 0.1918 | 0.7367 | 4.66 | 2.61 | 1.79 |
| 900 | 10²⁰ | 0.8520 | 0.3763 | 0.05816 | 0.1141 | 0.1386 | 0.5784 | 5.21 | 2.80 | 1.83 |

### Limits

A mass's error bar is its largest change when a tenth of the k-points is left out of the fit. That covers the sampling alone, and not the functional or the model. Spin–orbit coupling is left out of S2, though heavy elements make up much of a band edge in the run that relaxed the cell, so that side's mass is uncertain. No Boltzmann mobility is given for holes. The holes' conductivity mass is over 3 electron masses, so they would go only about an atomic spacing between collisions, and band transport doesn't describe them. No Boltzmann mobility is given for electrons. It would need the static permittivity and the elastic constants of this cell from DFT. Whether the crystal can be doped is a question for its defects.

## Thermoelectric transport in Ba5Mg4Br18 (S2)

The bands are VASP's, in r²SCAN, with a Hubbard U where the polymorph has one.

The values are those of state S2, which stands for the polymorph. The bands, and any rates of scattering, are those of the calculation of the carriers.

### From the bands alone

The Seebeck coefficient S is the mean entropy that a carrier takes with it, over its charge. It depends on how the time between collisions changes with energy, and not on its size, so with few carriers, all of one kind, the bands nearly settle it. Rigid bands are filled to each doping. Two simple models show how much it hangs on the scattering: one time for all carriers, and a rate in proportion to the density of states, as sound waves give. σ/τ is the conductivity for each second of that one time. A mean S is tr(σS)/tr σ, in which each direction counts by its conductivity, so off-diagonal terms can put it outside the three entries shown. The second model's rate can turn the sign of S, which is that model's doing and no prediction. Where heat excites about as many carriers as the doping gives, electrons and holes cancel in S, which then hangs on the gap and on the ratio of their times.

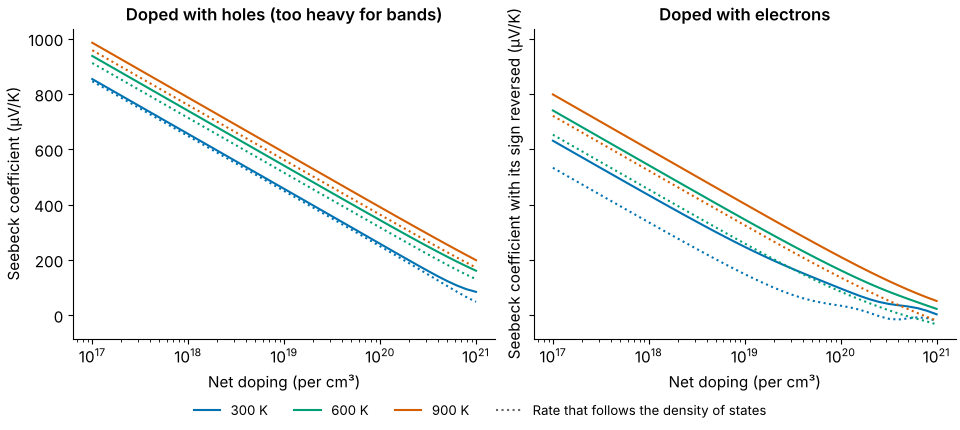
The Seebeck coefficient of Ba5Mg4Br18 (S2) from its bands alone, for grains side by side. Solid lines give every carrier the same time between collisions, and dotted ones a rate of scattering in proportion to the density of states. Where the carriers are too heavy for bands, the values are only formal.

With holes, which are too heavy for band transport, so that these are formal values, BoltzTraP2's sums give the following, with S in μV/K:

| T (K) | Net doping per cm³ | Fermi level into the band (eV) | S xx | S yy | S zz | Mean S | Mean S in the second model | σ/τ (S/(m s)) |
| --- | --- | --- | --- | --- | --- | --- | --- | --- |
| 300 | 10¹⁷ | −0.219 | +937 | +824 | +1026 | +854 | +846 | 1.37×10¹⁴ |
| 300 | 3×10¹⁷ | −0.190 | +842 | +729 | +932 | +759 | +751 | 4.12×10¹⁴ |
| 300 | 10¹⁸ | −0.159 | +738 | +625 | +828 | +655 | +647 | 1.37×10¹⁵ |
| 300 | 3×10¹⁸ | −0.131 | +643 | +531 | +733 | +561 | +553 | 4.12×10¹⁵ |
| 300 | 10¹⁹ | −0.099 | +540 | +427 | +629 | +457 | +449 | 1.37×10¹⁶ |
| 300 | 3×10¹⁹ | −0.070 | +445 | +331 | +533 | +362 | +354 | 4.07×10¹⁶ |
| 300 | 10²⁰ | −0.037 | +341 | +225 | +425 | +258 | +249 | 1.31×10¹⁷ |
| 300 | 3×10²⁰ | −0.003 | +247 | +123 | +317 | +164 | +152 | 3.56×10¹⁷ |
| 300 | 10²¹ | +0.050 | +153 | +7 | +178 | +84 | +48 | 8.46×10¹⁷ |
| 600 | 10¹⁷ | −0.479 | +1001 | +878 | +997 | +937 | +912 | 8.85×10¹³ |
| 600 | 3×10¹⁷ | −0.422 | +906 | +784 | +902 | +843 | +817 | 2.65×10¹⁴ |
| 600 | 10¹⁸ | −0.360 | +803 | +680 | +799 | +739 | +713 | 8.85×10¹⁴ |
| 600 | 3×10¹⁸ | −0.303 | +708 | +585 | +704 | +644 | +619 | 2.65×10¹⁵ |
| 600 | 10¹⁹ | −0.240 | +604 | +481 | +600 | +540 | +515 | 8.83×10¹⁵ |
| 600 | 3×10¹⁹ | −0.183 | +509 | +387 | +505 | +446 | +420 | 2.64×10¹⁶ |
| 600 | 10²⁰ | −0.119 | +406 | +283 | +400 | +343 | +317 | 8.64×10¹⁶ |
| 600 | 3×10²⁰ | −0.058 | +311 | +188 | +300 | +252 | +224 | 2.48×10¹⁷ |
| 600 | 10²¹ | +0.020 | +206 | +88 | +182 | +161 | +130 | 7.23×10¹⁷ |
| 900 | 10¹⁷ | −0.758 | +1024 | +926 | +1003 | +985 | +958 | 6.92×10¹³ |
| 900 | 3×10¹⁷ | −0.672 | +930 | +832 | +908 | +890 | +863 | 2.08×10¹⁴ |
| 900 | 10¹⁸ | −0.579 | +826 | +728 | +805 | +787 | +760 | 6.92×10¹⁴ |
| 900 | 3×10¹⁸ | −0.494 | +731 | +633 | +710 | +692 | +665 | 2.08×10¹⁵ |
| 900 | 10¹⁹ | −0.400 | +628 | +529 | +606 | +588 | +561 | 6.92×10¹⁵ |
| 900 | 3×10¹⁹ | −0.315 | +533 | +435 | +511 | +494 | +467 | 2.07×10¹⁶ |
| 900 | 10²⁰ | −0.220 | +429 | +331 | +407 | +391 | +363 | 6.84×10¹⁶ |
| 900 | 3×10²⁰ | −0.131 | +334 | +238 | +310 | +297 | +270 | 2.00×10¹⁷ |
| 900 | 10²¹ | −0.024 | +228 | +140 | +200 | +199 | +172 | 6.18×10¹⁷ |

With four different tenths of the k-points left out of the fit, the mean S at 300 K and 10¹⁹ holes per cm³ is +456.0, +456.4, +456.5 and +456.1.

With electrons, BoltzTraP2's sums give the following, with S in μV/K:

| T (K) | Net doping per cm³ | Fermi level into the band (eV) | S xx | S yy | S zz | Mean S | Mean S in the second model | σ/τ (S/(m s)) |
| --- | --- | --- | --- | --- | --- | --- | --- | --- |
| 300 | 10¹⁷ | −0.124 | −630 | −657 | −549 | −631 | −533 | 3.80×10¹⁵ |
| 300 | 3×10¹⁷ | −0.096 | −535 | −563 | −455 | −536 | −438 | 1.14×10¹⁶ |
| 300 | 10¹⁸ | −0.064 | −432 | −460 | −352 | −434 | −336 | 3.77×10¹⁶ |
| 300 | 3×10¹⁸ | −0.035 | −340 | −368 | −258 | −342 | −243 | 1.11×10¹⁷ |
| 300 | 10¹⁹ | −0.001 | −244 | −272 | −158 | −247 | −148 | 3.49×10¹⁷ |
| 300 | 3×10¹⁹ | +0.035 | −165 | −192 | −73 | −171 | −76 | 9.20×10¹⁷ |
| 300 | 10²⁰ | +0.085 | −82 | −112 | 0 | −96 | −34 | 2.38×10¹⁸ |
| 300 | 3×10²⁰ | +0.158 | −1 | −58 | −71 | −42 | +12 | 4.59×10¹⁸ |
| 300 | 10²¹ | +0.285 | +9 | −6 | +32 | −3 | +21 | 7.23×10¹⁸ |
| 600 | 10¹⁷ | −0.328 | −719 | −763 | −660 | −740 | −652 | 2.16×10¹⁵ |
| 600 | 3×10¹⁷ | −0.271 | −625 | −668 | −565 | −645 | −558 | 6.48×10¹⁵ |
| 600 | 10¹⁸ | −0.209 | −521 | −565 | −462 | −542 | −454 | 2.15×10¹⁶ |
| 600 | 3×10¹⁸ | −0.152 | −427 | −470 | −368 | −448 | −360 | 6.43×10¹⁶ |
| 600 | 10¹⁹ | −0.088 | −324 | −368 | −266 | −346 | −259 | 2.10×10¹⁷ |
| 600 | 3×10¹⁹ | −0.027 | −231 | −277 | −178 | −255 | −171 | 5.99×10¹⁷ |
| 600 | 10²⁰ | +0.047 | −133 | −182 | −98 | −162 | −85 | 1.72×10¹⁸ |
| 600 | 3×10²⁰ | +0.133 | −48 | −104 | −76 | −88 | −20 | 3.77×10¹⁸ |
| 600 | 10²¹ | +0.266 | −5 | −27 | −18 | −23 | +34 | 6.33×10¹⁸ |
| 900 | 10¹⁷ | −0.562 | −771 | −816 | −741 | −798 | −721 | 1.39×10¹⁵ |
| 900 | 3×10¹⁷ | −0.476 | −677 | −721 | −646 | −703 | −626 | 4.17×10¹⁵ |
| 900 | 10¹⁸ | −0.383 | −573 | −617 | −543 | −600 | −522 | 1.39×10¹⁶ |
| 900 | 3×10¹⁸ | −0.298 | −478 | −523 | −448 | −505 | −428 | 4.15×10¹⁶ |
| 900 | 10¹⁹ | −0.203 | −375 | −420 | −346 | −402 | −325 | 1.37×10¹⁷ |
| 900 | 3×10¹⁹ | −0.116 | −281 | −326 | −255 | −309 | −233 | 3.99×10¹⁷ |
| 900 | 10²⁰ | −0.015 | −181 | −226 | −165 | −210 | −136 | 1.21×10¹⁸ |
| 900 | 3×10²⁰ | +0.091 | −96 | −140 | −104 | −127 | −56 | 2.89×10¹⁸ |
| 900 | 10²¹ | +0.237 | −39 | −55 | −44 | −51 | +20 | 5.47×10¹⁸ |

With four different tenths of the k-points left out of the fit, the mean S at 300 K and 10¹⁹ electrons per cm³ is −247.3, −249.1, −245.5 and −246.2.

### Limits

The error bar on a Seebeck coefficient from the bands alone is its largest change when a tenth of the k-points is left out of the fit. That covers the sampling alone, and not the functional or the model. Spin–orbit coupling is left out of S2, though heavy elements make up much of a band edge in the run that relaxed the cell, so that side's mass is uncertain. No power factor is given for holes. The holes' conductivity mass is over 3 electron masses, so they would go only about an atomic spacing between collisions, and band transport doesn't describe them. No power factor is given for electrons. It would need the static permittivity and the elastic constants of this cell from DFT. The holes are so heavy that they may hop, and the Seebeck coefficient of a band then doesn't apply. The bands are taken as rigid, and as they are at 0 K. Whether the crystal can be doped so far, or survives these temperatures, isn't decided here.
